# Simulated properties of Sn2B2OF8, polymorph S9

The nominal charges in Sn2B2OF8 are Sn +2, B +3, O -2 and F -1. A structure search gave the polymorphs and their orderings their names. “The learned potential” is the interatomic potential of that search. These logs supplement a report on the compound, whose other calculations supply the inputs that aren't derived here.

S9, an ordered state, as relaxed in r²SCAN+rVV10 with no U, in fractional coordinates:
P1; a 4.628, b 6.753, c 22.365, α 89.8, β 84.2, γ 76.5
Sn 0.475 0.785 0.084
Sn 0.102 0.349 0.120
Sn 0.013 0.331 0.333
Sn 0.643 0.892 0.366
Sn 0.585 0.887 0.569
Sn 0.192 0.463 0.618
Sn 0.940 0.233 0.836
Sn 0.565 0.800 0.875
B 0.703 0.077 0.231
B 0.588 0.722 0.243
B 0.256 0.616 0.476
B 0.134 0.270 0.492
B 0.622 0.977 0.738
B 0.523 0.621 0.750
B 0.165 0.529 0.984
B 0.050 0.175 0.996
O 0.125 0.356 0.019
O 0.665 0.903 0.265
O 0.216 0.450 0.513
O 0.586 0.806 0.774
F 0.761 0.035 0.169
F 0.073 0.667 0.107
F 0.636 0.473 0.109
F 0.913 0.091 0.047
F 0.845 0.573 0.221
F 0.394 0.768 0.198
F 0.457 0.244 0.241
F 0.421 0.592 0.002
F 0.306 0.570 0.415
F 0.614 0.210 0.355
F 0.176 0.018 0.356
F 0.449 0.639 0.293
F 0.388 0.119 0.468
F 0.936 0.312 0.447
F 0.922 0.698 0.994
F 0.957 0.141 0.250
F 0.682 0.921 0.676
F 0.174 0.771 0.598
F 0.734 0.582 0.600
F 0.999 0.187 0.542
F 0.782 0.490 0.721
F 0.301 0.663 0.711
F 0.374 0.143 0.745
F 0.514 0.683 0.492
F 0.223 0.485 0.922
F 0.537 0.117 0.860
F 0.099 0.920 0.861
F 0.424 0.520 0.801
F 0.308 0.027 0.974
F 0.855 0.219 0.951
F 0.013 0.789 0.485
F 0.873 0.047 0.754
Sn has 3 to 5 O/F at 2.12–2.57 Å (uncounted ones from 2.63); B has 4 O/F at 1.39–1.46 Å.
By those neighbours, the Sn polyhedra share corners with one another and form chains; the B polyhedra share corners with one another and form isolated groups. All the bonds between cations and anions together form sheets.

A calculation below may use another cell or other axes, or relax the structure again.

## Thermal expansion and heat capacity of polymorph S9

The phonons here are calculated in the learned interatomic potential that was used for the structure search.

A harmonic crystal doesn't expand. A real one does because its frequencies change with strain, so that straining it can lower the phonons' free energy at the cost of some elastic energy. Two routes are taken. The first expands to first order about the static structure, which gives every direction. The second finds the least of the free energy over several volumes, which also gives the bulk modulus against temperature, but it keeps the static shape of the cell at each volume. Neither includes the change of frequency that the phonons' own amplitudes bring.

### Polymorph S9

The structure (P1, 52 atoms) was taken from DFT and relaxed again in the learned potential, since phonons need a structure at rest in the forces that are used. Its volume went from 13.000 to 13.619 Å³ per atom, a change of 4.8%, and the furthest that an atom moved within the cell was 0.177 Å. The conventional cell is then a = 4.768, b = 6.832 and c = 22.331 Å, with α = 90.1°, β = 84.6° and γ = 78.0°.

The force constants come from moving each of the 52 atoms of the primitive cell by ±0.02 Å along three axes, in a supercell of 2756 atoms. On a mesh of 14×10×2 wave vectors, which avoids Γ, the frequencies reach 36.99 THz and average 12.17 THz. As interpolated, the lowest is imaginary, at 0.19i THz, and the 0.01% of the modes that are imaginary or under 0.1 THz are left out of every sum.



The mesh's modes are spread as follows, per atom of the crystal. Each mode is divided among the elements by their shares of its kinetic energy.

| Frequency (THz) | All | B | O | F | Sn |
| --- | --- | --- | --- | --- | --- |
| 0.00 to 1.23 | 0.1206 | 0.0045 | 0.0035 | 0.0388 | 0.0738 |
| 1.23 to 2.47 | 0.3205 | 0.0151 | 0.0080 | 0.1639 | 0.1335 |
| 2.47 to 3.70 | 0.3663 | 0.0112 | 0.0192 | 0.2288 | 0.1071 |
| 3.70 to 4.93 | 0.1979 | 0.0049 | 0.0083 | 0.1114 | 0.0733 |
| 4.93 to 6.17 | 0.1845 | 0.0049 | 0.0083 | 0.1541 | 0.0171 |
| 6.17 to 7.40 | 0.1168 | 0.0028 | 0.0032 | 0.0975 | 0.0133 |
| 7.40 to 8.63 | 0.0776 | 0.0006 | 0.0001 | 0.0606 | 0.0163 |
| 8.63 to 9.86 | 0.3038 | 0.0078 | 0.0008 | 0.2808 | 0.0144 |
| 9.86 to 11.10 | 0.0471 | 0.0003 | 0.0003 | 0.0444 | 0.0021 |
| 11.10 to 12.33 | 0.1257 | 0.0012 | 0.0181 | 0.1026 | 0.0038 |
| 12.33 to 13.56 | 0.0758 | 0.0018 | 0.0043 | 0.0653 | 0.0044 |
| 13.56 to 14.80 | 0.1522 | 0.0115 | 0.0079 | 0.1317 | 0.0011 |
| 14.80 to 16.03 | 0.0646 | 0.0053 | 0.0004 | 0.0587 | 0.0002 |
| 16.03 to 17.26 | 0.0769 | 0.0029 | 0.0262 | 0.0477 | 0.0001 |
| 17.26 to 18.50 | 0.0769 | 0.0131 | 0.0129 | 0.0509 | 0.0001 |
| 18.50 to 19.73 | 0.0769 | 0.0046 | 0.0190 | 0.0532 | 0.0002 |
| 22.20 to 23.43 | 0.0769 | 0.0020 | 0.0307 | 0.0442 | 0.0001 |
| 23.43 to 24.66 | 0.0672 | 0.0177 | 0.0112 | 0.0382 | 0.0000 |
| 24.66 to 25.89 | 0.0098 | 0.0022 | 0.0020 | 0.0056 | 0.0000 |
| 27.13 to 28.36 | 0.0074 | 0.0058 | 0.0003 | 0.0013 | 0.0000 |
| 28.36 to 29.59 | 0.0527 | 0.0413 | 0.0019 | 0.0094 | 0.0001 |
| 29.59 to 30.83 | 0.0413 | 0.0331 | 0.0009 | 0.0073 | 0.0000 |
| 30.83 to 32.06 | 0.1279 | 0.0885 | 0.0235 | 0.0157 | 0.0001 |
| 32.06 to 33.29 | 0.1304 | 0.0994 | 0.0118 | 0.0190 | 0.0001 |
| 33.29 to 34.53 | 0.0376 | 0.0283 | 0.0040 | 0.0053 | 0.0000 |
| 34.53 to 35.76 | 0.0516 | 0.0408 | 0.0032 | 0.0076 | 0.0000 |
| 35.76 to 36.99 | 0.0125 | 0.0099 | 0.0008 | 0.0019 | 0.0000 |

#### Heat capacity and entropy

With x = hν/kT, a mode adds k·x²eˣ/(eˣ − 1)² to the heat capacity, k[x/(eˣ − 1) − ln(1 − e⁻ˣ)] to the entropy, and hν/2 + kT ln(1 − e⁻ˣ) to the free energy. These are averaged over the mesh, and given per atom. The mean square frequency is 255.05 THz², which corresponds to a Debye temperature of (h/k)·√(5⟨ν²⟩/3) = 989 K.

| T (K) | Free energy (meV) | Energy (meV) | Entropy (k) | Cv (k) | Cv (J/(g K)) |
| --- | --- | --- | --- | --- | --- |
| 0 | 75.47 | 75.47 | 0.0000 | 0.0000 | 0.0000 |
| 30 | 75.33 | 75.78 | 0.1748 | 0.3396 | 0.0860 |
| 40 | 75.13 | 76.15 | 0.2949 | 0.5005 | 0.1267 |
| 50 | 74.82 | 76.64 | 0.4223 | 0.6432 | 0.1628 |
| 75 | 73.57 | 78.35 | 0.7405 | 0.9332 | 0.2362 |
| 100 | 71.64 | 80.62 | 1.0418 | 1.1654 | 0.2950 |
| 125 | 69.09 | 83.35 | 1.3234 | 1.3607 | 0.3444 |
| 150 | 65.95 | 86.46 | 1.5866 | 1.5271 | 0.3865 |
| 200 | 58.07 | 93.65 | 2.0644 | 1.7949 | 0.4543 |
| 250 | 48.24 | 101.84 | 2.4881 | 2.0017 | 0.5067 |
| 300 | 36.69 | 110.84 | 2.8681 | 2.1662 | 0.5483 |
| 350 | 23.58 | 120.47 | 3.2124 | 2.2989 | 0.5819 |
| 400 | 9.05 | 130.61 | 3.5266 | 2.4065 | 0.6091 |
| 450 | −6.77 | 141.17 | 3.8153 | 2.4939 | 0.6313 |
| 500 | −23.80 | 152.08 | 4.0819 | 2.5652 | 0.6493 |
| 600 | −61.08 | 174.67 | 4.5596 | 2.6720 | 0.6763 |
| 700 | −102.21 | 198.04 | 4.9774 | 2.7457 | 0.6950 |
| 800 | −146.72 | 221.93 | 5.3476 | 2.7980 | 0.7082 |
| 900 | −194.26 | 246.22 | 5.6795 | 2.8361 | 0.7179 |
| 1000 | −244.52 | 270.79 | 5.9799 | 2.8647 | 0.7251 |

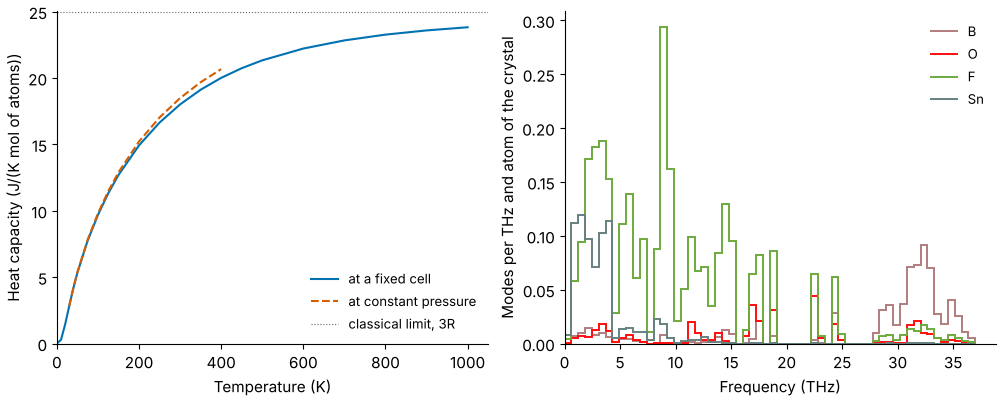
The lattice's heat capacity in S9 (left), and the density of the phonons from which it comes, divided among the elements by their shares of each mode's kinetic energy (right). The curve at constant pressure ends before the strain from warming passes 1.7% in the mean or 3% in one direction.

#### Stiffness

The cell was strained by ±0.6% in each of the six Voigt directions, with shears as engineering strains, and its atoms were relaxed each time. x, y and z are the Cartesian axes in which the conventional cell's unit vectors are a = (1.000, 0.000, 0.000), b = (0.208, −0.978, 0.001), c = (0.094, 0.021, −0.995). Stresses are in GPa, and positive in tension.

| Strain | xx | yy | zz | yz | xz | xy | Energy (meV/atom) | Largest shift (Å) |
| --- | --- | --- | --- | --- | --- | --- | --- | --- |
| +xx | 0.163 | 0.025 | 0.060 | 0.005 | −0.016 | −0.027 | 0.046 | 0.024 |
| −xx | −0.173 | −0.027 | −0.062 | −0.006 | 0.016 | 0.029 | 0.048 | 0.024 |
| +yy | 0.025 | 0.169 | 0.079 | 0.020 | −0.007 | −0.010 | 0.044 | 0.021 |
| −yy | −0.028 | −0.185 | −0.081 | −0.020 | 0.007 | 0.011 | 0.050 | 0.020 |
| +zz | 0.057 | 0.075 | 0.383 | 0.037 | −0.022 | −0.011 | 0.103 | 0.024 |
| −zz | −0.066 | −0.086 | −0.416 | −0.042 | 0.025 | 0.011 | 0.109 | 0.025 |
| +yz | 0.005 | 0.020 | 0.037 | 0.052 | −0.007 | −0.008 | 0.017 | 0.024 |
| −yz | −0.007 | −0.021 | −0.042 | −0.055 | 0.008 | 0.007 | 0.014 | 0.024 |
| +xz | −0.016 | −0.008 | −0.025 | −0.008 | 0.060 | 0.001 | 0.019 | 0.020 |
| −xz | 0.016 | 0.007 | 0.021 | 0.006 | −0.059 | −0.002 | 0.019 | 0.021 |
| +xy | −0.029 | −0.012 | −0.013 | −0.006 | 0.001 | 0.050 | 0.017 | 0.012 |
| −xy | 0.027 | 0.009 | 0.010 | 0.006 | −0.001 | −0.050 | 0.017 | 0.011 |

Each column of the stiffness is the difference between two such stresses over 0.012. So C₁₁ = (0.163 − (−0.173))/0.012 = 28.0 GPa. Making the matrix symmetric and giving it the relaxed structure's symmetry changes no entry by more than 0.1 GPa.

| C (GPa) | xx | yy | zz | yz | xz | xy |
| --- | --- | --- | --- | --- | --- | --- |
| xx | 28.0 | 4.4 | 10.2 | 0.9 | −2.6 | −4.7 |
| yy | 4.4 | 29.5 | 13.4 | 3.4 | −1.2 | −1.8 |
| zz | 10.2 | 13.4 | 66.6 | 6.5 | −3.8 | −1.9 |
| yz | 0.9 | 3.4 | 6.5 | 8.9 | −1.2 | −1.1 |
| xz | −2.6 | −1.2 | −3.8 | −1.2 | 9.9 | 0.2 |
| xy | −4.7 | −1.8 | −1.9 | −1.1 | 0.2 | 8.3 |

Its least eigenvalue is 6.5 GPa, so it resists every strain. Its inverse is the compliance S, and one over the sum of S's upper left nine entries is the static bulk modulus under even pressure, 14.1 GPa.

#### Grüneisen parameters

The force constants were calculated again in each of the twelve strained cells. A mode with eigenvector e and angular frequency ω then has γᵢ = −⟨e|∂D/∂εᵢ|e⟩/(2ω²) = −∂ln ω/∂εᵢ, where D is the dynamical matrix, and its volume parameter is the mean of γ along x, y and z. The optical modes at Γ are these. Modes within 0.005 THz share their mean. No separate long-range electric term is added to the phonons, so the splitting of longitudinal from transverse optical modes is missing at Γ and rough near it.

| Mode | THz | Mostly | γ xx | γ yy | γ zz | γ volume |
| --- | --- | --- | --- | --- | --- | --- |
| 4 | 0.56 | Sn 55% | 3.08 | 0.05 | 4.03 | 2.39 |
| 5 | 0.64 | Sn 58% | 0.88 | 3.08 | 0.36 | 1.44 |
| 6 | 0.65 | Sn 57% | 0.45 | 3.58 | 5.26 | 3.09 |
| 7 | 0.83 | Sn 63% | 1.14 | 1.01 | 3.66 | 1.94 |
| 8 | 0.99 | Sn 64% | 2.00 | 3.20 | 4.59 | 3.26 |
| 9 | 1.10 | Sn 76% | 1.34 | 2.72 | 4.20 | 2.75 |
| 10 | 1.34 | Sn 50% | 2.45 | 3.28 | 3.42 | 3.05 |
| 11 | 1.47 | Sn 51% | 2.72 | 2.95 | 3.92 | 3.20 |
| 12 | 1.62 | Sn 52% | 1.15 | 2.30 | 3.21 | 2.22 |
| 13 | 1.68 | F 63% | 0.51 | 2.38 | 3.73 | 2.21 |
| 14 | 1.79 | F 82% | 1.21 | 1.98 | 2.81 | 2.00 |
| 15 | 1.83 | F 79% | 2.24 | 1.57 | 2.78 | 2.20 |
| 16 | 1.86 | F 69% | 1.92 | 1.92 | 2.27 | 2.03 |
| 17 | 1.91 | F 70% | 0.31 | 0.63 | 0.76 | 0.57 |
| 18 | 1.99 | F 58% | 0.82 | 1.91 | 2.98 | 1.90 |
| 19 | 2.05 | F 56% | 0.66 | 1.16 | 3.51 | 1.78 |
| 20 | 2.10 | F 61% | 1.65 | 1.12 | 3.76 | 2.18 |
| 21 | 2.23 | F 74% | 0.91 | 1.19 | 2.89 | 1.66 |
| 22 | 2.27 | Sn 50% | 0.40 | 0.94 | 2.20 | 1.18 |
| 23 | 2.31 | F 55% | −0.18 | 1.28 | 2.12 | 1.07 |
| 24 | 2.53 | F 61% | 0.05 | 0.67 | 0.77 | 0.50 |
| 25 | 2.60 | F 61% | 0.29 | 1.19 | 1.06 | 0.85 |
| 26 | 2.66 | F 65% | 0.61 | 1.38 | 1.39 | 1.12 |
| 27 | 2.72 | F 68% | 0.16 | 1.69 | 0.54 | 0.79 |
| 28 | 2.77 | F 67% | 0.47 | 1.66 | 1.33 | 1.15 |
| 29 | 2.80 | F 58% | 0.77 | 1.24 | 2.81 | 1.61 |
| 30 | 2.96 | F 84% | 1.05 | 1.46 | 2.92 | 1.81 |
| 31 | 2.97 | F 78% | 1.12 | 1.19 | 2.51 | 1.61 |
| 32 | 3.03 | F 58% | 0.11 | 0.95 | 0.47 | 0.51 |
| 33 | 3.07 | F 63% | 1.01 | 0.85 | 0.60 | 0.82 |
| 34 | 3.09 | F 55% | −0.22 | 0.73 | 0.46 | 0.32 |
| 35 | 3.12 | F 55% | 0.02 | 0.63 | 1.29 | 0.65 |
| 36 | 3.20 | F 67% | 0.72 | 0.80 | 1.01 | 0.85 |
| 37 | 3.20 | F 56% | 0.72 | 0.80 | 1.01 | 0.85 |
| 38 | 3.22 | F 59% | 0.41 | 1.02 | 1.24 | 0.89 |
| 39 | 3.34 | F 50% | −0.28 | 0.59 | 1.59 | 0.63 |
| 40 | 3.36 | F 52% | 0.06 | 1.02 | 0.87 | 0.65 |
| 41 | 3.44 | Sn 70% | −1.10 | 0.44 | 0.70 | 0.01 |
| 42 | 3.47 | Sn 66% | −0.55 | 0.59 | 0.92 | 0.32 |
| 43 | 3.50 | Sn 63% | −0.18 | 0.56 | 0.50 | 0.29 |
| 44 | 3.53 | F 63% | 0.88 | 1.97 | 1.68 | 1.51 |
| 45 | 3.64 | F 67% | 0.25 | 1.93 | 2.13 | 1.44 |
| 46 | 3.72 | F 59% | 0.21 | 0.88 | 2.05 | 1.05 |
| 47 | 3.80 | F 75% | 0.04 | 0.85 | 1.01 | 0.64 |
| 48 | 3.84 | F 70% | 0.02 | 0.95 | 2.22 | 1.06 |
| 49 | 4.09 | F 52% | 1.23 | 0.48 | 1.01 | 0.91 |
| 50 | 4.13 | F 54% | 1.21 | 0.41 | 0.95 | 0.86 |
| 51 | 4.13 | F 52% | 1.21 | 0.41 | 0.95 | 0.86 |
| 52 | 4.18 | F 53% | 1.29 | 0.28 | 1.09 | 0.88 |
| 53 | 4.83 | F 77% | −0.13 | 0.54 | −0.87 | −0.15 |
| 54 | 5.25 | F 83% | 0.01 | 0.07 | −0.08 | 0.00 |
| 55 | 5.43 | F 87% | 0.38 | 0.23 | 0.31 | 0.31 |
| 56 | 5.53 | F 85% | 0.42 | 0.08 | 0.34 | 0.28 |
| 57 | 5.59 | F 89% | 0.25 | 0.31 | 0.10 | 0.22 |
| 58 | 5.77 | F 93% | 0.81 | 0.46 | 1.25 | 0.84 |
| 59 | 5.81 | F 93% | 0.61 | 0.47 | 1.28 | 0.79 |
| 60 | 5.86 | F 92% | 0.67 | 0.48 | 1.56 | 0.90 |
| 61 | 6.02 | F 94% | 0.55 | 0.54 | 1.80 | 0.96 |
| 62 | 6.42 | F 76% | 0.27 | 0.18 | 0.75 | 0.40 |
| 63 | 6.60 | F 79% | 0.40 | 0.23 | 1.06 | 0.56 |
| 64 | 6.68 | F 81% | 0.34 | 0.25 | 1.17 | 0.59 |
| 65 | 6.75 | F 85% | 0.46 | 0.21 | 1.24 | 0.64 |
| 66 | 7.24 | F 62% | 0.16 | 0.39 | 0.63 | 0.39 |
| 67 | 7.43 | F 60% | 0.12 | 0.28 | 0.56 | 0.32 |
| 68 | 7.46 | F 61% | 0.28 | 0.18 | 0.69 | 0.38 |
| 69 | 7.91 | F 73% | −0.88 | 0.06 | −0.07 | −0.30 |
| 70 | 7.98 | F 75% | −0.67 | 0.11 | 0.14 | −0.14 |
| 71 | 8.02 | F 74% | −0.73 | 0.05 | −0.04 | −0.24 |
| 72 | 8.08 | F 75% | −0.75 | 0.01 | −0.05 | −0.26 |
| 73 | 8.80 | F 96% | 0.37 | 0.34 | 0.38 | 0.36 |
| 74 | 8.82 | F 95% | 0.31 | 0.24 | 0.37 | 0.31 |
| 75 | 8.84 | F 94% | 0.37 | 0.34 | 0.46 | 0.39 |
| 76 | 8.92 | F 95% | 0.37 | 0.28 | 0.51 | 0.39 |
| 77 | 9.06 | F 94% | 0.36 | 0.26 | 0.09 | 0.24 |
| 78 | 9.07 | F 94% | 0.32 | 0.20 | 0.13 | 0.22 |
| 79 | 9.13 | F 94% | 0.37 | 0.35 | 0.17 | 0.30 |
| 80 | 9.21 | F 94% | 0.25 | 0.41 | 0.21 | 0.29 |
| 81 | 9.21 | F 93% | 0.25 | 0.41 | 0.21 | 0.29 |
| 82 | 9.24 | F 95% | 0.31 | 0.48 | 0.23 | 0.34 |
| 83 | 9.30 | F 94% | 0.27 | 0.20 | 0.26 | 0.24 |
| 84 | 9.35 | F 94% | 0.30 | 0.19 | 0.34 | 0.28 |
| 85 | 9.63 | F 95% | 0.24 | 0.21 | 0.08 | 0.18 |
| 86 | 9.75 | F 94% | 0.41 | 0.19 | 0.26 | 0.29 |
| 87 | 9.82 | F 94% | 0.36 | 0.22 | 0.19 | 0.25 |
| 88 | 9.91 | F 95% | 0.32 | 0.20 | 0.22 | 0.24 |
| 89 | 10.28 | F 96% | 0.20 | 0.67 | 0.09 | 0.32 |
| 90 | 10.39 | F 96% | −0.03 | 0.50 | 0.25 | 0.24 |
| 91 | 10.48 | F 96% | 0.03 | 0.40 | 0.39 | 0.27 |
| 92 | 10.56 | F 94% | 0.21 | 0.50 | 0.07 | 0.26 |
| 93 | 11.65 | F 77% | −0.19 | 0.15 | 0.16 | 0.04 |
| 94 | 11.66 | F 76% | −0.18 | 0.14 | 0.22 | 0.06 |
| 95 | 11.69 | F 77% | −0.23 | 0.14 | 0.18 | 0.03 |
| 96 | 11.74 | F 75% | −0.13 | 0.17 | 0.20 | 0.08 |
| 97 | 11.86 | F 87% | −0.49 | −0.02 | −0.03 | −0.18 |
| 98 | 12.06 | F 88% | −0.53 | −0.15 | 0.06 | −0.20 |
| 99 | 12.18 | F 88% | −0.56 | −0.17 | 0.10 | −0.21 |
| 100 | 12.35 | F 88% | −0.51 | −0.19 | 0.21 | −0.16 |
| 101 | 13.64 | F 83% | 0.19 | −0.01 | 0.12 | 0.10 |
| 102 | 13.74 | F 83% | 0.19 | −0.01 | 0.13 | 0.10 |
| 103 | 13.78 | F 83% | 0.18 | −0.05 | 0.07 | 0.07 |
| 104 | 13.81 | F 84% | 0.19 | −0.01 | 0.07 | 0.08 |
| 105 | 14.44 | F 89% | 0.33 | −0.05 | 0.11 | 0.13 |
| 106 | 14.46 | F 88% | 0.31 | −0.07 | 0.09 | 0.11 |
| 107 | 14.50 | F 88% | 0.35 | −0.08 | 0.17 | 0.15 |
| 108 | 14.57 | F 87% | 0.40 | −0.06 | 0.21 | 0.18 |
| 109 | 14.72 | F 91% | −0.03 | 0.12 | 0.19 | 0.09 |
| 110 | 14.84 | F 92% | 0.04 | 0.11 | 0.23 | 0.13 |
| 111 | 14.87 | F 92% | 0.02 | 0.11 | 0.27 | 0.13 |
| 112 | 14.92 | F 92% | 0.01 | 0.09 | 0.27 | 0.12 |
| 113 | 16.60 | F 62% | −0.04 | 0.20 | 0.17 | 0.11 |
| 114 | 16.62 | F 62% | −0.07 | 0.19 | 0.16 | 0.10 |
| 115 | 16.66 | F 62% | −0.05 | 0.23 | 0.17 | 0.12 |
| 116 | 16.68 | F 59% | −0.07 | 0.16 | 0.12 | 0.07 |
| 117 | 17.53 | F 65% | 0.05 | −0.03 | 0.06 | 0.03 |
| 118 | 17.60 | F 65% | 0.05 | −0.04 | 0.06 | 0.02 |
| 119 | 17.61 | F 65% | 0.05 | −0.05 | 0.07 | 0.02 |
| 120 | 17.68 | F 66% | 0.08 | −0.04 | 0.10 | 0.04 |
| 121 | 18.74 | F 69% | 0.29 | 0.00 | 0.14 | 0.15 |
| 122 | 18.94 | F 69% | 0.33 | −0.04 | 0.16 | 0.15 |
| 123 | 18.98 | F 69% | 0.33 | −0.05 | 0.18 | 0.15 |
| 124 | 18.99 | F 69% | 0.31 | −0.03 | 0.21 | 0.16 |
| 125 | 22.51 | F 60% | 0.05 | 0.12 | 0.16 | 0.11 |
| 126 | 22.65 | F 58% | 0.05 | 0.13 | 0.18 | 0.12 |
| 127 | 22.72 | F 57% | 0.05 | 0.12 | 0.17 | 0.11 |
| 128 | 22.92 | F 56% | 0.07 | 0.09 | 0.17 | 0.11 |
| 129 | 24.19 | F 57% | 0.29 | 0.04 | 0.29 | 0.21 |
| 130 | 24.29 | F 56% | 0.31 | 0.01 | 0.33 | 0.22 |
| 131 | 24.37 | F 56% | 0.30 | −0.01 | 0.35 | 0.21 |
| 132 | 24.47 | F 60% | 0.30 | 0.02 | 0.38 | 0.23 |
| 133 | 27.95 | B 80% | 0.22 | 0.21 | 0.45 | 0.29 |
| 134 | 28.31 | B 77% | 0.24 | 0.14 | 0.33 | 0.24 |
| 135 | 28.45 | B 78% | 0.27 | 0.11 | 0.41 | 0.26 |
| 136 | 29.38 | B 80% | 0.28 | 0.08 | 0.65 | 0.34 |
| 137 | 30.51 | B 80% | −0.04 | −0.10 | −0.13 | −0.09 |
| 138 | 30.59 | B 80% | 0.00 | −0.03 | 0.05 | 0.01 |
| 139 | 30.95 | B 76% | −0.04 | −0.04 | 0.20 | 0.04 |
| 140 | 31.04 | B 71% | −0.02 | 0.07 | 0.39 | 0.15 |
| 141 | 31.23 | B 53% | 0.16 | 0.26 | 0.28 | 0.23 |
| 142 | 31.52 | B 54% | 0.09 | 0.17 | 0.33 | 0.20 |
| 143 | 31.59 | B 56% | 0.04 | 0.11 | 0.18 | 0.11 |
| 144 | 31.92 | B 71% | −0.04 | 0.00 | 0.12 | 0.03 |
| 145 | 31.99 | B 65% | 0.11 | 0.29 | 0.42 | 0.27 |
| 146 | 32.23 | B 80% | −0.02 | 0.06 | −0.17 | −0.04 |
| 147 | 32.32 | B 80% | −0.13 | −0.03 | −0.35 | −0.17 |
| 148 | 32.40 | B 80% | −0.02 | 0.07 | −0.11 | −0.02 |
| 149 | 32.61 | B 78% | 0.02 | 0.13 | 0.01 | 0.05 |
| 150 | 32.82 | B 78% | 0.04 | 0.12 | 0.04 | 0.07 |
| 151 | 33.02 | B 79% | 0.06 | 0.12 | 0.07 | 0.08 |
| 152 | 33.33 | B 79% | 0.10 | 0.10 | 0.19 | 0.13 |
| 153 | 34.22 | B 81% | −0.10 | −0.07 | −0.14 | −0.10 |
| 154 | 36.55 | B 79% | 0.02 | 0.06 | −0.11 | −0.01 |
| 155 | 36.98 | B 79% | 0.04 | 0.06 | −0.07 | 0.01 |
| 156 | 37.10 | B 79% | 0.03 | 0.05 | −0.06 | 0.01 |

Over the whole mesh, with the branches numbered by frequency at each wave vector:

| Branch | Range (THz) | Mean γ | Its standard deviation | Heat capacity at 300 K (k) | Mostly |
| --- | --- | --- | --- | --- | --- |
| 1 | 0.19i to 1.08 | 3.18 | 2.43 | 0.977 | Sn 60% |
| 2 | 0.20 to 1.17 | 2.63 | 0.92 | 0.998 | Sn 59% |
| 3 | 0.36 to 1.20 | 2.37 | 0.44 | 0.998 | Sn 60% |
| 4 | 0.45 to 1.26 | 2.35 | 0.45 | 0.998 | Sn 60% |
| 5 | 0.54 to 1.31 | 2.23 | 0.43 | 0.997 | Sn 61% |
| 6 | 0.78 to 1.39 | 2.28 | 0.40 | 0.997 | Sn 61% |
| 7 | 0.88 to 1.44 | 2.32 | 0.41 | 0.997 | Sn 63% |
| 8 | 0.93 to 1.55 | 2.28 | 0.45 | 0.996 | Sn 62% |
| 9 | 1.10 to 1.60 | 2.41 | 0.42 | 0.996 | Sn 63% |
| 10 | 1.18 to 1.66 | 2.44 | 0.40 | 0.995 | Sn 58% |
| 11 | 1.36 to 1.70 | 2.40 | 0.24 | 0.995 | Sn 54% |
| 12 | 1.51 to 1.77 | 2.23 | 0.26 | 0.994 | Sn 50% |
| 13 | 1.64 to 1.89 | 2.05 | 0.34 | 0.993 | F 53% |
| 14 | 1.71 to 1.94 | 1.99 | 0.27 | 0.993 | F 57% |
| 15 | 1.76 to 2.00 | 1.97 | 0.30 | 0.992 | F 58% |
| 16 | 1.85 to 2.07 | 1.90 | 0.27 | 0.992 | F 58% |
| 17 | 1.90 to 2.15 | 1.76 | 0.18 | 0.991 | F 65% |
| 18 | 1.99 to 2.20 | 1.70 | 0.17 | 0.991 | F 64% |
| 19 | 2.08 to 2.26 | 1.77 | 0.15 | 0.990 | F 64% |
| 20 | 2.12 to 2.31 | 1.78 | 0.17 | 0.990 | F 62% |
| 21 | 2.18 to 2.37 | 1.64 | 0.24 | 0.989 | F 59% |
| 22 | 2.22 to 2.46 | 1.63 | 0.28 | 0.988 | F 56% |
| 23 | 2.29 to 2.53 | 1.64 | 0.24 | 0.988 | F 53% |
| 24 | 2.41 to 2.62 | 1.48 | 0.39 | 0.987 | F 56% |
| 25 | 2.44 to 2.79 | 1.04 | 0.19 | 0.985 | F 69% |
| 26 | 2.49 to 2.88 | 0.92 | 0.23 | 0.984 | F 65% |
| 27 | 2.52 to 2.92 | 1.03 | 0.27 | 0.984 | F 67% |
| 28 | 2.63 to 2.95 | 1.02 | 0.24 | 0.983 | F 67% |
| 29 | 2.67 to 2.99 | 1.05 | 0.18 | 0.982 | F 70% |
| 30 | 2.88 to 3.06 | 1.04 | 0.24 | 0.981 | F 69% |
| 31 | 2.94 to 3.11 | 1.07 | 0.22 | 0.981 | F 67% |
| 32 | 3.00 to 3.15 | 1.11 | 0.21 | 0.980 | F 68% |
| 33 | 3.04 to 3.23 | 1.07 | 0.25 | 0.979 | F 65% |
| 34 | 3.08 to 3.29 | 1.06 | 0.32 | 0.979 | F 64% |
| 35 | 3.12 to 3.32 | 1.37 | 0.48 | 0.978 | F 67% |
| 36 | 3.17 to 3.41 | 1.09 | 0.23 | 0.977 | F 65% |
| 37 | 3.21 to 3.53 | 0.91 | 0.22 | 0.976 | F 65% |
| 38 | 3.25 to 3.62 | 0.93 | 0.27 | 0.975 | F 62% |
| 39 | 3.29 to 3.67 | 0.87 | 0.20 | 0.975 | F 59% |
| 40 | 3.36 to 3.71 | 0.90 | 0.32 | 0.974 | F 56% |
| 41 | 3.43 to 3.78 | 0.68 | 0.20 | 0.972 | Sn 53% |
| 42 | 3.47 to 3.85 | 0.72 | 0.22 | 0.972 | Sn 54% |
| 43 | 3.51 to 3.89 | 0.63 | 0.19 | 0.971 | Sn 57% |
| 44 | 3.55 to 3.95 | 0.74 | 0.18 | 0.970 | Sn 49% |
| 45 | 3.67 to 3.97 | 0.80 | 0.17 | 0.969 | F 51% |
| 46 | 3.74 to 4.03 | 0.80 | 0.14 | 0.968 | F 54% |
| 47 | 3.80 to 4.07 | 0.82 | 0.13 | 0.967 | F 56% |
| 48 | 3.89 to 4.12 | 0.88 | 0.15 | 0.966 | F 62% |
| 49 | 4.05 to 4.19 | 0.95 | 0.10 | 0.964 | F 61% |
| 50 | 4.09 to 4.34 | 1.03 | 0.09 | 0.963 | F 64% |
| 51 | 4.14 to 4.42 | 1.00 | 0.12 | 0.962 | F 64% |
| 52 | 4.19 to 4.49 | 1.01 | 0.11 | 0.961 | F 66% |
| 53 | 4.84 to 5.11 | 0.18 | 0.15 | 0.949 | F 84% |
| 54 | 5.08 to 5.36 | 0.13 | 0.10 | 0.945 | F 82% |
| 55 | 5.19 to 5.46 | 0.21 | 0.08 | 0.942 | F 80% |
| 56 | 5.31 to 5.59 | 0.22 | 0.05 | 0.940 | F 83% |
| 57 | 5.48 to 5.71 | 0.22 | 0.08 | 0.937 | F 87% |
| 58 | 5.60 to 5.76 | 0.50 | 0.15 | 0.935 | F 87% |
| 59 | 5.68 to 5.84 | 0.55 | 0.10 | 0.933 | F 86% |
| 60 | 5.82 to 5.93 | 0.50 | 0.22 | 0.929 | F 80% |
| 61 | 5.91 to 6.08 | 0.62 | 0.15 | 0.927 | F 82% |
| 62 | 6.02 to 6.41 | 0.67 | 0.16 | 0.923 | F 84% |
| 63 | 6.10 to 6.56 | 0.53 | 0.21 | 0.921 | F 79% |
| 64 | 6.20 to 6.70 | 0.41 | 0.06 | 0.918 | F 73% |
| 65 | 6.73 to 6.86 | 0.74 | 0.05 | 0.907 | F 90% |
| 66 | 6.83 to 7.15 | 0.67 | 0.07 | 0.905 | F 88% |
| 67 | 6.87 to 7.40 | 0.64 | 0.08 | 0.902 | F 86% |
| 68 | 6.94 to 7.52 | 0.62 | 0.08 | 0.900 | F 84% |
| 69 | 7.87 to 8.49 | −0.02 | 0.10 | 0.866 | F 78% |
| 70 | 7.92 to 8.53 | −0.01 | 0.16 | 0.864 | F 78% |
| 71 | 7.97 to 8.55 | 0.02 | 0.16 | 0.863 | F 78% |
| 72 | 8.01 to 8.58 | 0.07 | 0.15 | 0.862 | F 78% |
| 73 | 8.69 to 8.81 | 0.26 | 0.05 | 0.851 | F 92% |
| 74 | 8.78 to 8.83 | 0.33 | 0.03 | 0.850 | F 91% |
| 75 | 8.81 to 8.86 | 0.35 | 0.04 | 0.849 | F 92% |
| 76 | 8.84 to 8.91 | 0.34 | 0.05 | 0.847 | F 92% |
| 77 | 8.89 to 9.04 | 0.28 | 0.06 | 0.845 | F 92% |
| 78 | 8.93 to 9.11 | 0.29 | 0.04 | 0.844 | F 92% |
| 79 | 8.97 to 9.17 | 0.29 | 0.04 | 0.842 | F 91% |
| 80 | 9.01 to 9.22 | 0.29 | 0.04 | 0.841 | F 91% |
| 81 | 9.04 to 9.32 | 0.26 | 0.04 | 0.838 | F 92% |
| 82 | 9.08 to 9.48 | 0.29 | 0.06 | 0.837 | F 92% |
| 83 | 9.10 to 9.51 | 0.30 | 0.06 | 0.835 | F 92% |
| 84 | 9.16 to 9.54 | 0.31 | 0.04 | 0.834 | F 92% |
| 85 | 9.39 to 9.68 | 0.19 | 0.02 | 0.827 | F 94% |
| 86 | 9.51 to 9.80 | 0.29 | 0.03 | 0.823 | F 95% |
| 87 | 9.52 to 9.87 | 0.22 | 0.03 | 0.822 | F 94% |
| 88 | 9.55 to 9.91 | 0.23 | 0.03 | 0.820 | F 94% |
| 89 | 10.23 to 11.21 | 0.05 | 0.11 | 0.785 | F 92% |
| 90 | 10.37 to 11.29 | 0.04 | 0.09 | 0.781 | F 91% |
| 91 | 10.46 to 11.40 | 0.04 | 0.11 | 0.778 | F 90% |
| 92 | 10.56 to 11.54 | 0.04 | 0.10 | 0.774 | F 89% |
| 93 | 11.49 to 11.85 | 0.02 | 0.05 | 0.755 | F 79% |
| 94 | 11.58 to 11.95 | 0.02 | 0.07 | 0.753 | F 79% |
| 95 | 11.64 to 12.01 | 0.03 | 0.07 | 0.751 | F 78% |
| 96 | 11.70 to 12.09 | 0.03 | 0.07 | 0.748 | F 78% |
| 97 | 11.95 to 12.93 | −0.08 | 0.05 | 0.727 | F 87% |
| 98 | 12.09 to 13.09 | −0.11 | 0.05 | 0.721 | F 88% |
| 99 | 12.19 to 13.17 | −0.09 | 0.05 | 0.718 | F 87% |
| 100 | 12.31 to 13.23 | −0.06 | 0.04 | 0.714 | F 87% |
| 101 | 13.44 to 13.67 | 0.12 | 0.03 | 0.686 | F 83% |
| 102 | 13.54 to 13.74 | 0.09 | 0.02 | 0.683 | F 82% |
| 103 | 13.57 to 13.83 | 0.09 | 0.03 | 0.681 | F 83% |
| 104 | 13.62 to 13.96 | 0.08 | 0.03 | 0.679 | F 83% |
| 105 | 14.30 to 14.52 | 0.12 | 0.02 | 0.654 | F 89% |
| 106 | 14.32 to 14.55 | 0.11 | 0.02 | 0.653 | F 89% |
| 107 | 14.35 to 14.57 | 0.14 | 0.02 | 0.652 | F 89% |
| 108 | 14.37 to 14.64 | 0.17 | 0.02 | 0.650 | F 89% |
| 109 | 14.72 to 14.87 | 0.11 | 0.01 | 0.640 | F 91% |
| 110 | 14.83 to 14.96 | 0.13 | 0.01 | 0.637 | F 91% |
| 111 | 14.87 to 15.08 | 0.13 | 0.01 | 0.635 | F 91% |
| 112 | 14.90 to 15.18 | 0.13 | 0.01 | 0.632 | F 91% |
| 113 | 16.57 to 16.74 | 0.11 | 0.01 | 0.571 | F 62% |
| 114 | 16.63 to 16.76 | 0.10 | 0.01 | 0.570 | F 63% |
| 115 | 16.66 to 16.79 | 0.10 | 0.00 | 0.569 | F 63% |
| 116 | 16.68 to 16.85 | 0.08 | 0.01 | 0.567 | F 61% |
| 117 | 17.50 to 17.67 | 0.02 | 0.00 | 0.538 | F 66% |
| 118 | 17.58 to 17.76 | 0.02 | 0.00 | 0.535 | F 66% |
| 119 | 17.59 to 17.79 | 0.02 | 0.00 | 0.534 | F 66% |
| 120 | 17.65 to 17.86 | 0.04 | 0.00 | 0.531 | F 66% |
| 121 | 18.56 to 18.74 | 0.13 | 0.01 | 0.500 | F 69% |
| 122 | 18.74 to 18.94 | 0.14 | 0.01 | 0.493 | F 69% |
| 123 | 18.80 to 18.98 | 0.15 | 0.01 | 0.492 | F 69% |
| 124 | 18.81 to 18.99 | 0.15 | 0.01 | 0.491 | F 69% |
| 125 | 22.41 to 22.52 | 0.11 | 0.00 | 0.376 | F 60% |
| 126 | 22.51 to 22.64 | 0.12 | 0.00 | 0.373 | F 57% |
| 127 | 22.55 to 22.71 | 0.13 | 0.01 | 0.371 | F 57% |
| 128 | 22.74 to 22.91 | 0.11 | 0.00 | 0.365 | F 56% |
| 129 | 24.15 to 24.53 | 0.19 | 0.02 | 0.323 | F 56% |
| 130 | 24.27 to 24.61 | 0.20 | 0.01 | 0.320 | F 56% |
| 131 | 24.33 to 24.78 | 0.19 | 0.01 | 0.317 | F 57% |
| 132 | 24.42 to 24.97 | 0.20 | 0.02 | 0.315 | F 59% |
| 133 | 27.98 to 29.25 | 0.28 | 0.01 | 0.220 | B 79% |
| 134 | 28.35 to 29.54 | 0.26 | 0.01 | 0.214 | B 77% |
| 135 | 28.48 to 29.78 | 0.27 | 0.01 | 0.210 | B 78% |
| 136 | 29.36 to 30.26 | 0.25 | 0.07 | 0.195 | B 80% |
| 137 | 30.53 to 30.95 | 0.10 | 0.15 | 0.181 | B 81% |
| 138 | 30.60 to 31.07 | −0.07 | 0.09 | 0.177 | B 79% |
| 139 | 30.92 to 31.43 | 0.13 | 0.08 | 0.172 | B 70% |
| 140 | 31.02 to 31.49 | 0.19 | 0.10 | 0.171 | B 69% |
| 141 | 31.24 to 31.56 | 0.22 | 0.08 | 0.168 | B 61% |
| 142 | 31.46 to 31.75 | 0.14 | 0.08 | 0.165 | B 67% |
| 143 | 31.58 to 31.90 | 0.13 | 0.07 | 0.162 | B 71% |
| 144 | 31.84 to 32.14 | 0.14 | 0.09 | 0.160 | B 71% |
| 145 | 32.03 to 32.33 | 0.06 | 0.05 | 0.155 | B 76% |
| 146 | 32.24 to 32.40 | 0.03 | 0.03 | 0.153 | B 78% |
| 147 | 32.36 to 32.56 | 0.03 | 0.05 | 0.152 | B 77% |
| 148 | 32.41 to 32.75 | 0.02 | 0.07 | 0.149 | B 75% |
| 149 | 32.64 to 33.26 | 0.05 | 0.05 | 0.145 | B 74% |
| 150 | 32.82 to 33.58 | 0.02 | 0.06 | 0.143 | B 75% |
| 151 | 32.95 to 33.89 | 0.05 | 0.08 | 0.140 | B 74% |
| 152 | 33.04 to 34.05 | 0.00 | 0.09 | 0.136 | B 76% |
| 153 | 34.28 to 35.38 | −0.07 | 0.05 | 0.123 | B 79% |
| 154 | 34.58 to 36.48 | −0.04 | 0.02 | 0.115 | B 79% |
| 155 | 34.74 to 36.90 | −0.03 | 0.02 | 0.112 | B 79% |
| 156 | 34.88 to 36.99 | −0.03 | 0.02 | 0.110 | B 79% |

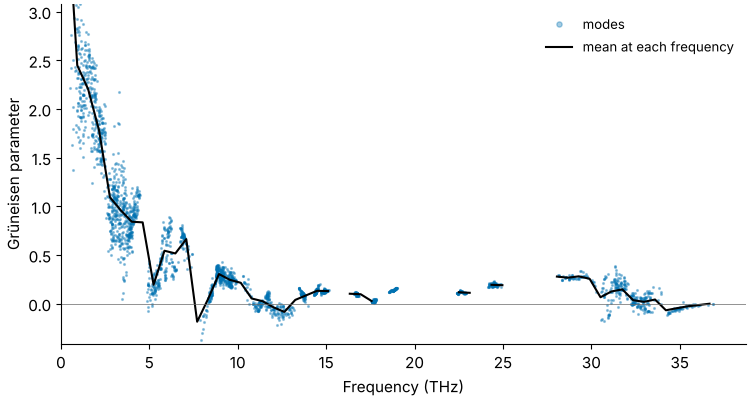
The volume Grüneisen parameters of 2,500 modes of S9 picked at random from the mesh, of which 12 lie outside the plot. A positive one softens as the crystal swells. Modes with a negative one hold 6.8% of the heat capacity at 300 K.

#### Expansion to first order

Warming at a fixed cell builds up a thermal pressure, positive in compression, whose slope with temperature is Σ c·γᵢ/V over the modes, where c is a mode's heat capacity. Letting the cell yield turns that into α = S·Σ c·γ/V. At 300 K, Cv = 2.1662 k per atom and V = 13.619 Å³ per atom, so Cv/V = 2.1960 MPa/K.

| Direction | γ, weighted by heat capacity | Thermal pressure's slope (MPa/K) | α (10⁻⁶/K) |
| --- | --- | --- | --- |
| xx | 0.604 | 1.327 | 45.33 |
| yy | 0.795 | 1.745 | 47.41 |
| zz | 0.970 | 2.129 | 16.70 |
| yz | 0.168 | 0.370 | 16.98 |
| xz | −0.021 | −0.046 | 20.70 |
| xy | 0.070 | 0.155 | 59.83 |

The first three add up to a volume coefficient of 109.4×10⁻⁶/K, and the shears are engineering strains. The tensor's principal values are 13.2, 17.1, 79.1×10⁻⁶/K. Zero-point motion alone swells the static cell by 0.99% in volume. The heat capacity at constant pressure adds T·V·α·C·α, which is 0.0571 k per atom at 300 K.

| T (K) | γ = αBV/Cv | α along a (10⁻⁶/K) | along b | along c | α volume | Volume over the static one (%) | Cp (J/(K mol of atoms)) |
| --- | --- | --- | --- | --- | --- | --- | --- |
| 30 | 1.859 | 17.00 | 18.17 | 4.60 | 45.33 | 1.044 | 2.832 |
| 40 | 1.644 | 22.69 | 21.96 | 6.76 | 59.07 | 1.097 | 4.179 |
| 50 | 1.498 | 27.12 | 24.59 | 8.32 | 69.18 | 1.161 | 5.378 |
| 75 | 1.264 | 34.30 | 28.46 | 10.66 | 84.66 | 1.356 | 7.829 |
| 100 | 1.112 | 38.22 | 30.58 | 11.92 | 93.02 | 1.579 | 9.802 |
| 125 | 1.004 | 40.53 | 31.92 | 12.71 | 98.09 | 1.818 | 11.470 |
| 150 | 0.925 | 41.99 | 32.83 | 13.24 | 101.42 | 2.068 | 12.899 |
| 200 | 0.819 | 43.72 | 33.98 | 13.96 | 105.49 | 2.586 | 15.217 |
| 250 | 0.751 | 44.69 | 34.67 | 14.44 | 107.87 | 3.120 | 17.027 |
| 300 | 0.704 | 45.32 | 35.14 | 14.79 | 109.43 | 3.663 | 18.486 |
| 350 | 0.670 | 45.75 | 35.49 | 15.07 | 110.53 | 4.213 | 19.680 |
| 400 | 0.644 | 46.06 | 35.76 | 15.28 | 111.34 | 4.768 | 20.665 |

Under 30 K the mesh is too coarse for the few modes that count. By 450 K the strain from warming has passed 1.7% in the mean or 3% in one direction, and a theory of first order gives no value.

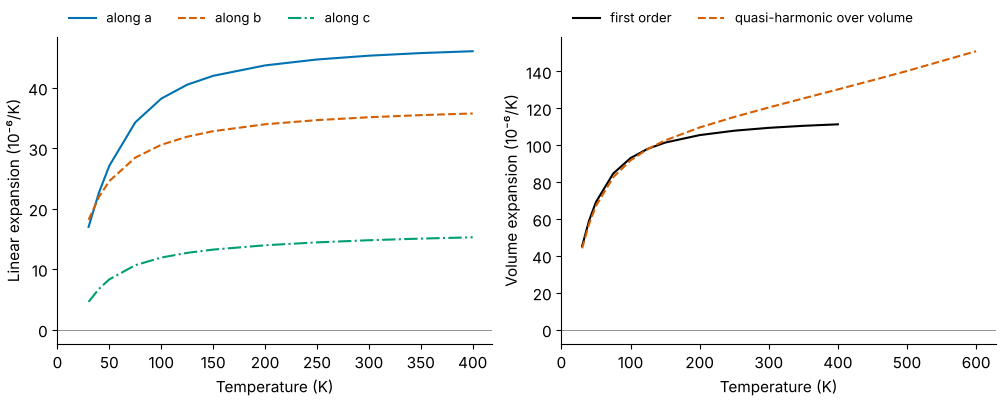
The coefficients of thermal expansion of S9, along the conventional cell's axes to first order (left) and of its volume (right). The first-order curves end before the strain from warming passes 1.7% in the mean or 3% in one direction. The quasi-harmonic curve ends where its least free energy leaves the volumes in the fit, or at 1,000 K.

#### The quasi-harmonic approximation over volume

At each of these volumes the cell's shape and the atoms were relaxed in the static potential, and the phonons were calculated again. Energies are in meV per atom, the static one being measured from the static minimum.

| Change (%) | Volume (Å³/atom) | Static energy | Static pressure (GPa) | Lowest mode (THz) | Mean (THz) | Phonons' free energy at 0 K | 300 K | 600 K | 900 K | In the fit |
| --- | --- | --- | --- | --- | --- | --- | --- | --- | --- | --- |
| −3.5 | 13.142 | 0.80 | 0.556 | 0.15i | 12.232 | 75.88 | 38.15 | −58.29 | −190.13 | yes |
| −2.0 | 13.347 | 0.25 | 0.306 | 0.10i | 12.204 | 75.71 | 37.53 | −59.47 | −191.88 | yes |
| −1.0 | 13.483 | 0.06 | 0.148 | 0.16i | 12.186 | 75.60 | 37.14 | −60.21 | −192.97 | yes |
| 0.0 | 13.619 | 0.00 | 0.000 | 0.18i | 12.166 | 75.47 | 36.69 | −61.07 | −194.26 | yes |
| 1.0 | 13.755 | 0.06 | −0.135 | 0.18i | 12.148 | 75.36 | 36.29 | −61.84 | −195.40 | yes |
| 2.0 | 13.891 | 0.23 | −0.259 | 0.18i | 12.132 | 75.26 | 35.89 | −62.60 | −196.52 | yes |
| 3.5 | 14.096 | 0.66 | −0.425 | 0.21i | 12.108 | 75.11 | 35.33 | −63.68 | −198.13 | yes |
| 5.0 | 14.300 | 1.30 | −0.569 | 0.19i | 12.086 | 74.98 | 34.77 | −64.75 | −199.72 | yes |
| 7.0 | 14.572 | 2.41 | −0.729 | 0.23i | 12.058 | 74.80 | 34.04 | −66.16 | −201.80 | yes |
| 9.5 | 14.913 | 4.13 | −0.880 | 0.23i | 12.029 | 74.62 | 33.15 | −67.87 | −204.35 | yes |

Modes that are imaginary or under 0.1 THz are left out of the sums, and take their entropy with them. So the fit uses the longest run of volumes round the static one in which a real lowest mode keeps a third of its frequency, the share that is left out changes by under 0.05%, the cell relaxed, and the results lie on smooth curves.

The static energy is fitted by a third-order Birch–Murnaghan curve, which gives the calculated pressures within 0.02 GPa, and the phonons' free energy by a parabola, which misses it at 300 K by at most 0.033 meV per atom. Their sum F is least at the equilibrium volume. There B = V·∂²F/∂V², α = (∂s/∂V)/B with s the entropy, and Cp = Cv + T·V·B·α².

| T (K) | Volume (Å³/atom) | B (GPa) | α volume (10⁻⁶/K) | The same to first order | Cp (J/(K mol of atoms)) |
| --- | --- | --- | --- | --- | --- |
| 0 | 13.7439 | 13.6 | 0.0 | 0.0 | 0.000 |
| 50 | 13.7674 | 13.4 | 67.1 | 69.2 | 5.419 |
| 75 | 13.7935 | 13.2 | 82.7 | 84.7 | 7.858 |
| 100 | 13.8236 | 13.0 | 91.8 | 93.0 | 9.819 |
| 125 | 13.8564 | 12.7 | 98.0 | 98.1 | 11.476 |
| 150 | 13.8913 | 12.5 | 102.6 | 101.4 | 12.896 |
| 200 | 13.9653 | 12.1 | 109.6 | 105.5 | 15.199 |
| 250 | 14.0440 | 11.6 | 115.3 | 107.9 | 16.999 |
| 300 | 14.1273 | 11.2 | 120.5 | 109.4 | 18.453 |
| 350 | 14.2140 | 10.7 | 125.4 | 110.5 | 19.646 |
| 400 | 14.3052 | 10.3 | 130.3 | 111.3 | 20.635 |
| 450 | 14.4008 | 9.8 | 135.2 | none | 21.461 |
| 500 | 14.4999 | 9.4 | 140.2 | none | 22.157 |
| 600 | 14.7128 | 8.5 | 151.0 | none | 23.267 |

By 700 K the least free energy has left the volumes in the fit, and no value is given.

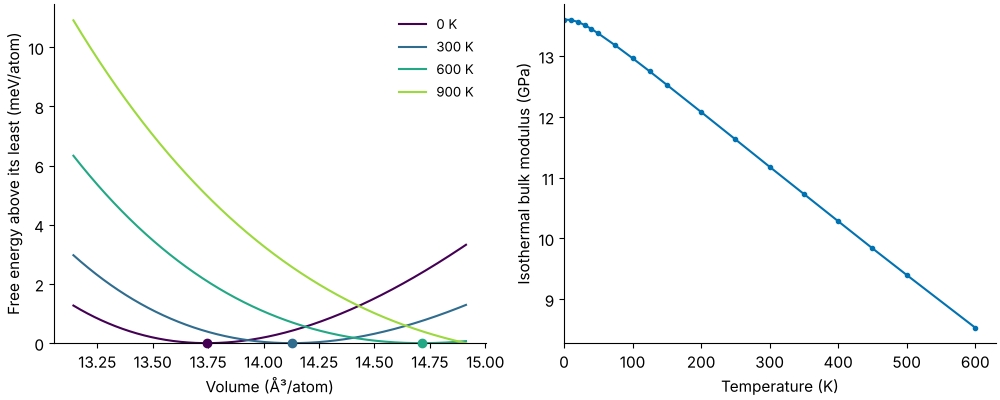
The fitted quasi-harmonic free energy of S9 against volume, each curve measured from its own lowest value, with a dot on each minimum that lies inside the range (left). The bulk modulus is the curvature at the minimum (right).

#### Error bars

The first-order calculation was repeated with a supercell of 1248 atoms, a mesh of 10×6×2 and strains of ±1.0%. Its lowest mode is 0.05 THz. At 300 K the two runs give the following.

| Run | α along a (10⁻⁶/K) | along b | along c | α volume | γ = αBV/Cv | Static B (GPa) | Cp (J/(K mol of atoms)) | Entropy (J/(K mol of atoms)) |
| --- | --- | --- | --- | --- | --- | --- | --- | --- |
| Main | 45.32 | 35.14 | 14.79 | 109.43 | 0.70 | 14.12 | 18.49 | 23.85 |
| Repeated | 46.24 | 33.36 | 15.59 | 109.41 | 0.70 | 14.08 | 18.49 | 23.87 |

The fit over volume was repeated without an outer volume.

| Fit | B (GPa) | α volume (10⁻⁶/K) |
| --- | --- | --- |
| All volumes | 11.18 | 120.47 |
| Without the smallest | 11.26 | 119.69 |
| Without the largest | 11.34 | 118.13 |

| Value | Source | Arithmetic | Change |
| --- | --- | --- | --- |
| Volume expansion, first order (10⁻⁶/K) | supercell, mesh and strain | 109.41 − 109.43 | −0.02 |
| Volume expansion, first order (10⁻⁶/K) | the two theories | 120.47 − 109.43 | 11.04 |
| Volume expansion, quasi-harmonic over volume (10⁻⁶/K) | the two theories | 109.43 − 120.47 | −11.04 |
| Volume expansion, quasi-harmonic over volume (10⁻⁶/K) | the fit's range | 118.13 − 120.47 | −2.34 |
| Grüneisen parameter, αBV/Cv | supercell, mesh and strain | 0.70 − 0.70 | 0.00 |
| Grüneisen parameter, αBV/Cv | the two theories | 11.04 × 0.0064, which is BV/Cv in 10⁶ K | 0.07 |
| Cp (J/(K mol of atoms)) | supercell, mesh and strain | 18.49 − 18.49 | 0.00 |
| Cp (J/(K mol of atoms)) | the expansion's bar | 2 × 11.04/109.43 × 0.47, which is Cp − Cv | 0.09 |
| Vibrational entropy (J/(K mol of atoms)) | supercell, mesh and strain | 23.87 − 23.85 | 0.02 |
| Static bulk modulus (GPa) | supercell, mesh and strain | 14.08 − 14.12 | −0.04 |
| Bulk modulus, quasi-harmonic over volume (GPa) | the fit's range | 11.34 − 11.18 | 0.16 |

A value's bar is the root of the sum of the squares of its changes, and at least one in the last place that is printed.

### The polymorph's values

| At 300 K | Value | Error bar | The bar covers |
| --- | --- | --- | --- |
| Volume expansion, first order (10⁻⁶/K) | 109.4 | ±11.0 | supercell, mesh and strain; the two theories |
| Volume expansion, quasi-harmonic over volume (10⁻⁶/K) | 120.5 | ±11.3 | the two theories; the fit's range |
| Grüneisen parameter, αBV/Cv | 0.70 | ±0.07 | supercell, mesh and strain; the two theories |
| Cp (J/(K mol of atoms)) | 18.49 | ±0.09 | supercell, mesh and strain; the expansion's bar |
| Vibrational entropy (J/(K mol of atoms)) | 23.85 | ±0.02 | supercell, mesh and strain |
| Static bulk modulus (GPa) | 14.1 | ±0.1 | supercell, mesh and strain |
| Bulk modulus, quasi-harmonic over volume (GPa) | 11.2 | ±0.2 | the fit's range |
| Cp (J/(g K)) | 0.563 | ±0.003 | supercell, mesh and strain; the expansion's bar |
| Debye temperature of the hot limit, from the mean square frequency (K) | 989 | not calculated | nothing |

The linear expansion of S9 at 300 K, to first order and in 10⁻⁶/K, is:

| Run | Along a | Along b | Along c | Least principal value | Middle | Greatest |
| --- | --- | --- | --- | --- | --- | --- |
| Main | 45.3 | 35.1 | 14.8 | 13.2 | 17.1 | 79.1 |
| Repeated with other settings | 46.2 | 33.4 | 15.6 | 13.6 | 16.6 | 79.2 |

As a test, six supercells were drawn from the harmonic phonons' own distribution of displacements, with zero-point motion. This is the rms force that the harmonic constants miss in them, as a share of the whole, at the first of 100, 300 and 600 K where it passes 40%. The test's supercell is smaller than the phonons', and has harmonic constants of its own. A large share need not shift an element's mean frequency much.

| T (K) | All atoms of S9 | B | O | F | Sn |
| --- | --- | --- | --- | --- | --- |
| 600 | 46% | 34% | 42% | 54% | 50% |

No bar covers anharmonicity beyond the quasi-harmonic level or the functional's error. With the force constants interpolated between the supercell's own wave vectors, S9 has imaginary modes down to 0.30i THz, which are left out of any sum that meets them. At q = (0, 0, −1/2) in the conventional cell's reciprocal axes, interpolation gives 0.30i THz, and a supercell that holds that wave vector gives 0.28 THz. So that mode is an artefact of the interpolation. In S9 46% of the rms force at 600 K isn't harmonic, so its values at that temperature and above are rough. No separate long-range electric term is added to the phonons, so the splitting of longitudinal from transverse optical modes is missing at Γ and rough near it. Values above room temperature assume that the phase survives.

Further known sources of error: the form of the fit or interpolation.

## Thermal conductivity of the lattice of polymorph S9

The phonons here are calculated in the learned interatomic potential that was used for the structure search.

Phonons carry heat in two ways. Each mode travels as a particle until it is scattered, which gives κ = Σ c·v·v·τ/V from its heat capacity c, group velocity v and lifetime τ. Where branches lie closer together than their widths, heat also passes between them like a wave. That second part, the coherence, comes from the terms of the Green–Kubo formula that join two different branches at one wave vector, each weighted by a Lorentzian of their difference in frequency with the sum of their widths. It is negligible in simple crystals, but its share grows with temperature, and it can dominate in large or soft cells. Both need the modes' widths, and so the cubic part of the energy.

### Polymorph S9

The structure (52 atoms in the primitive cell) is at rest in the potential, and its harmonic constants come from a supercell of 2756 atoms.

#### How anharmonic it is

Six supercells were drawn at each temperature from the harmonic phonons' own distribution of displacements, with zero-point motion and without modes under 0.3 THz. The measure is the rms of the force that the harmonic constants miss, over the rms of the whole force. The test's supercell is smaller than the phonons', and has harmonic constants of its own. Perturbation theory is taken here to be rough where that passes 0.4.

| T (K) | All atoms | B | O | F | Sn |
| --- | --- | --- | --- | --- | --- |
| 100 | 0.236 | 0.226 | 0.210 | 0.257 | 0.257 |
| 300 | 0.315 | 0.250 | 0.313 | 0.364 | 0.359 |
| 600 | 0.462 | 0.340 | 0.416 | 0.537 | 0.496 |

#### Third-order force constants

Each atom of the primitive cell was moved by ±0.03 Å along each axis, together with each atom within 5.13 Å of it, in a supercell of 260 atoms. That took 80,928 supercells. From the force F on a third atom, Φ = −[F(+,+) − F(+,−) − F(−,+) + F(−,−)]/(4h²), where h is the step. The constants were kept for the 47,674 ordered sets of three atoms, the first in the primitive cell, that all lie within that range of one another. They should not depend on the order of the three, and averaging over the orders changed them by 0.42%. They should also sum to zero over any one atom, since moving the whole crystal costs nothing. The cut-off breaks that rule slightly, and restoring it changed them by 0.54%.

#### Widths

A mode decays into two others, or merges with one, at a rate given by the golden rule, and its width is that rate over 2π. The sum runs over a mesh of 120 wave vectors, of which 61 are distinct, with tetrahedra for the conservation of energy. Natural isotopes add a width that doesn't depend on temperature. Widths here are full widths in THz, and a lifetime is τ = 1/(2π × width). These are the optical modes at Γ. The rule fails for a mode that is wider than its frequency, and overstates the isotopes' width in a flat branch. No separate long-range electric term is added to the phonons, so the splitting of longitudinal from transverse optical modes is missing at Γ and rough near it.

| Mode | THz | Width at 100 K | 300 K | 600 K | From isotopes | Lifetime at 300 K (ps) |
| --- | --- | --- | --- | --- | --- | --- |
| 4 | 0.56 | 0.0063 | 0.0205 | 0.0415 | 0.0000 | 7.75 |
| 5 | 0.64 | 0.0093 | 0.0301 | 0.0609 | 0.0000 | 5.28 |
| 6 | 0.65 | 0.0097 | 0.0313 | 0.0631 | 0.0000 | 5.09 |
| 7 | 0.83 | 0.0067 | 0.0222 | 0.0449 | 0.0000 | 7.16 |
| 8 | 0.99 | 0.0238 | 0.0767 | 0.1547 | 0.0001 | 2.07 |
| 9 | 1.10 | 0.0173 | 0.0566 | 0.1144 | 0.0002 | 2.80 |
| 10 | 1.34 | 0.0247 | 0.0800 | 0.1616 | 0.0002 | 1.98 |
| 11 | 1.47 | 0.0239 | 0.0781 | 0.1577 | 0.0002 | 2.03 |
| 12 | 1.62 | 0.0256 | 0.0843 | 0.1709 | 0.0003 | 1.88 |
| 13 | 1.68 | 0.0423 | 0.1408 | 0.2856 | 0.0002 | 1.13 |
| 14 | 1.79 | 0.0416 | 0.1380 | 0.2794 | 0.0001 | 1.15 |
| 15 | 1.83 | 0.0407 | 0.1340 | 0.2714 | 0.0001 | 1.19 |
| 16 | 1.86 | 0.0461 | 0.1549 | 0.3142 | 0.0002 | 1.03 |
| 17 | 1.91 | 0.0405 | 0.1350 | 0.2739 | 0.0003 | 1.18 |
| 18 | 1.99 | 0.0374 | 0.1245 | 0.2525 | 0.0002 | 1.28 |
| 19 | 2.05 | 0.0467 | 0.1550 | 0.3143 | 0.0002 | 1.03 |
| 20 | 2.10 | 0.0458 | 0.1518 | 0.3080 | 0.0004 | 1.05 |
| 21 | 2.23 | 0.0544 | 0.1814 | 0.3683 | 0.0002 | 0.876 |
| 22 | 2.27 | 0.0406 | 0.1346 | 0.2734 | 0.0006 | 1.18 |
| 23 | 2.31 | 0.0452 | 0.1512 | 0.3076 | 0.0003 | 1.05 |
| 24 | 2.53 | 0.0609 | 0.2042 | 0.4161 | 0.0002 | 0.779 |
| 25 | 2.60 | 0.0587 | 0.1987 | 0.4054 | 0.0002 | 0.800 |
| 26 | 2.66 | 0.0599 | 0.1989 | 0.4041 | 0.0002 | 0.800 |
| 27 | 2.72 | 0.0617 | 0.2028 | 0.4118 | 0.0002 | 0.784 |
| 28 | 2.77 | 0.0548 | 0.1837 | 0.3741 | 0.0003 | 0.865 |
| 29 | 2.80 | 0.0413 | 0.1428 | 0.2917 | 0.0003 | 1.11 |
| 30 | 2.96 | 0.0702 | 0.2446 | 0.4992 | 0.0002 | 0.650 |
| 31 | 2.97 | 0.0628 | 0.2124 | 0.4328 | 0.0003 | 0.748 |
| 32 | 3.03 | 0.0659 | 0.2236 | 0.4566 | 0.0008 | 0.709 |
| 33 | 3.07 | 0.0600 | 0.2005 | 0.4091 | 0.0004 | 0.792 |
| 34 | 3.09 | 0.0716 | 0.2551 | 0.5242 | 0.0004 | 0.623 |
| 35 | 3.12 | 0.0582 | 0.1934 | 0.3947 | 0.0008 | 0.820 |
| 36 | 3.20 | 0.0621 | 0.2171 | 0.4466 | 0.0004 | 0.732 |
| 37 | 3.20 | 0.0696 | 0.2374 | 0.4870 | 0.0006 | 0.669 |
| 38 | 3.22 | 0.0616 | 0.2040 | 0.4159 | 0.0004 | 0.778 |
| 39 | 3.34 | 0.0687 | 0.2310 | 0.4724 | 0.0006 | 0.687 |
| 40 | 3.36 | 0.0643 | 0.2154 | 0.4398 | 0.0009 | 0.736 |
| 41 | 3.44 | 0.0450 | 0.1593 | 0.3279 | 0.0022 | 0.985 |
| 42 | 3.47 | 0.0467 | 0.1622 | 0.3333 | 0.0020 | 0.969 |
| 43 | 3.50 | 0.0439 | 0.1486 | 0.3036 | 0.0012 | 1.06 |
| 44 | 3.53 | 0.0616 | 0.1966 | 0.3982 | 0.0008 | 0.806 |
| 45 | 3.64 | 0.0648 | 0.2067 | 0.4189 | 0.0009 | 0.767 |
| 46 | 3.72 | 0.0975 | 0.2983 | 0.6012 | 0.0008 | 0.532 |
| 47 | 3.80 | 0.0891 | 0.2797 | 0.5666 | 0.0006 | 0.568 |
| 48 | 3.84 | 0.0975 | 0.3027 | 0.6115 | 0.0010 | 0.524 |
| 49 | 4.09 | 0.0651 | 0.2139 | 0.4356 | 0.0025 | 0.735 |
| 50 | 4.13 | 0.0619 | 0.2042 | 0.4163 | 0.0017 | 0.773 |
| 51 | 4.13 | 0.0688 | 0.2266 | 0.4609 | 0.0026 | 0.694 |
| 52 | 4.18 | 0.0585 | 0.1945 | 0.3961 | 0.0017 | 0.811 |
| 53 | 4.83 | 0.1232 | 0.3878 | 0.7896 | 0.0000 | 0.410 |
| 54 | 5.25 | 0.0937 | 0.2864 | 0.5814 | 0.0002 | 0.555 |
| 55 | 5.43 | 0.0710 | 0.2235 | 0.4529 | 0.0001 | 0.712 |
| 56 | 5.53 | 0.0791 | 0.2571 | 0.5242 | 0.0001 | 0.619 |
| 57 | 5.59 | 0.0882 | 0.2800 | 0.5688 | 0.0001 | 0.568 |
| 58 | 5.77 | 0.1235 | 0.3636 | 0.7305 | 0.0000 | 0.438 |
| 59 | 5.81 | 0.1280 | 0.3733 | 0.7490 | 0.0000 | 0.426 |
| 60 | 5.86 | 0.1464 | 0.4217 | 0.8466 | 0.0000 | 0.377 |
| 61 | 6.02 | 0.1108 | 0.3383 | 0.6816 | 0.0000 | 0.470 |
| 62 | 6.42 | 0.1405 | 0.4168 | 0.8377 | 0.0002 | 0.382 |
| 63 | 6.60 | 0.1127 | 0.3930 | 0.8130 | 0.0000 | 0.405 |
| 64 | 6.68 | 0.1485 | 0.4544 | 0.9195 | 0.0000 | 0.350 |
| 65 | 6.75 | 0.1459 | 0.4536 | 0.9207 | 0.0000 | 0.351 |
| 66 | 7.24 | 0.1463 | 0.4149 | 0.8289 | 0.0002 | 0.383 |
| 67 | 7.43 | 0.1215 | 0.3696 | 0.7474 | 0.0000 | 0.431 |
| 68 | 7.46 | 0.1092 | 0.3337 | 0.6768 | 0.0000 | 0.477 |
| 69 | 7.91 | 0.1221 | 0.4209 | 0.8618 | 0.0004 | 0.378 |
| 70 | 7.98 | 0.1164 | 0.3873 | 0.7900 | 0.0009 | 0.410 |
| 71 | 8.02 | 0.1093 | 0.3726 | 0.7620 | 0.0010 | 0.426 |
| 72 | 8.08 | 0.1021 | 0.3687 | 0.7597 | 0.0011 | 0.430 |
| 73 | 8.80 | 0.0641 | 0.1951 | 0.4081 | 0.0005 | 0.814 |
| 74 | 8.82 | 0.0744 | 0.2173 | 0.4445 | 0.0003 | 0.732 |
| 75 | 8.84 | 0.0767 | 0.2220 | 0.4566 | 0.0007 | 0.715 |
| 76 | 8.92 | 0.0783 | 0.2176 | 0.4382 | 0.0002 | 0.731 |
| 77 | 9.06 | 0.0592 | 0.1946 | 0.3985 | 0.0002 | 0.817 |
| 78 | 9.07 | 0.0817 | 0.2344 | 0.4755 | 0.0003 | 0.678 |
| 79 | 9.13 | 0.0770 | 0.2267 | 0.4599 | 0.0003 | 0.701 |
| 80 | 9.21 | 0.0545 | 0.1865 | 0.3942 | 0.0002 | 0.853 |
| 81 | 9.21 | 0.0571 | 0.1812 | 0.3789 | 0.0003 | 0.877 |
| 82 | 9.24 | 0.0729 | 0.2118 | 0.4304 | 0.0002 | 0.751 |
| 83 | 9.30 | 0.0655 | 0.1921 | 0.3895 | 0.0003 | 0.827 |
| 84 | 9.35 | 0.0721 | 0.2328 | 0.4833 | 0.0002 | 0.683 |
| 85 | 9.63 | 0.1420 | 0.4252 | 0.8580 | 0.0002 | 0.374 |
| 86 | 9.75 | 0.1676 | 0.4868 | 0.9816 | 0.0002 | 0.327 |
| 87 | 9.82 | 0.1623 | 0.4691 | 0.9477 | 0.0002 | 0.339 |
| 88 | 9.91 | 0.1601 | 0.4646 | 0.9400 | 0.0000 | 0.343 |
| 89 | 10.28 | 0.2654 | 0.7274 | 1.4442 | 0.0001 | 0.219 |
| 90 | 10.39 | 0.2335 | 0.6340 | 1.2579 | 0.0001 | 0.251 |
| 91 | 10.48 | 0.2196 | 0.6009 | 1.1934 | 0.0001 | 0.265 |
| 92 | 10.56 | 0.1899 | 0.5193 | 1.0334 | 0.0000 | 0.306 |
| 93 | 11.65 | 0.1462 | 0.4360 | 0.8813 | 0.0019 | 0.363 |
| 94 | 11.66 | 0.1522 | 0.4448 | 0.8962 | 0.0021 | 0.356 |
| 95 | 11.69 | 0.1539 | 0.4511 | 0.9094 | 0.0015 | 0.352 |
| 96 | 11.74 | 0.1180 | 0.3046 | 0.6040 | 0.0038 | 0.516 |
| 97 | 11.86 | 0.2943 | 0.6818 | 1.3257 | 0.0001 | 0.233 |
| 98 | 12.06 | 0.2839 | 0.6493 | 1.2585 | 0.0000 | 0.245 |
| 99 | 12.18 | 0.2901 | 0.6546 | 1.2640 | 0.0001 | 0.243 |
| 100 | 12.35 | 0.2948 | 0.6603 | 1.2742 | 0.0002 | 0.241 |
| 101 | 13.64 | 0.0887 | 0.2455 | 0.4992 | 0.0035 | 0.639 |
| 102 | 13.74 | 0.1089 | 0.3157 | 0.6479 | 0.0007 | 0.503 |
| 103 | 13.78 | 0.1149 | 0.2872 | 0.5711 | 0.0028 | 0.549 |
| 104 | 13.81 | 0.1171 | 0.2986 | 0.5949 | 0.0011 | 0.531 |
| 105 | 14.44 | 0.0539 | 0.1280 | 0.2512 | 0.0110 | 1.15 |
| 106 | 14.46 | 0.0487 | 0.1139 | 0.2238 | 0.0114 | 1.27 |
| 107 | 14.50 | 0.0487 | 0.1161 | 0.2292 | 0.0095 | 1.27 |
| 108 | 14.57 | 0.0692 | 0.1694 | 0.3329 | 0.0068 | 0.903 |
| 109 | 14.72 | 0.0721 | 0.1803 | 0.3678 | 0.0058 | 0.855 |
| 110 | 14.84 | 0.0973 | 0.2286 | 0.4501 | 0.0013 | 0.692 |
| 111 | 14.87 | 0.0973 | 0.2218 | 0.4373 | 0.0033 | 0.707 |
| 112 | 14.92 | 0.0881 | 0.2016 | 0.3958 | 0.0099 | 0.753 |
| 113 | 16.60 | 0.1427 | 0.3239 | 0.6326 | 0.0087 | 0.479 |
| 114 | 16.62 | 0.0989 | 0.2283 | 0.4502 | 0.0074 | 0.675 |
| 115 | 16.66 | 0.0836 | 0.1828 | 0.3547 | 0.0026 | 0.858 |
| 116 | 16.68 | 0.0915 | 0.2162 | 0.4455 | 0.0058 | 0.717 |
| 117 | 17.53 | 0.0124 | 0.0467 | 0.1252 | 0.0885 | 1.18 |
| 118 | 17.60 | 0.0411 | 0.0844 | 0.1705 | 0.0795 | 0.971 |
| 119 | 17.61 | 0.0580 | 0.1090 | 0.2122 | 0.0734 | 0.872 |
| 120 | 17.68 | 0.0347 | 0.0769 | 0.1606 | 0.0551 | 1.21 |
| 121 | 18.74 | 0.2213 | 0.3999 | 0.7408 | 0.0003 | 0.398 |
| 122 | 18.94 | 0.0950 | 0.1846 | 0.3505 | 0.0046 | 0.841 |
| 123 | 18.98 | 0.0890 | 0.1782 | 0.3407 | 0.0131 | 0.832 |
| 124 | 18.99 | 0.0925 | 0.1897 | 0.3694 | 0.0065 | 0.811 |
| 125 | 22.51 | 0.0504 | 0.1358 | 0.3091 | 0.0057 | 1.12 |
| 126 | 22.65 | 0.0522 | 0.2068 | 0.5101 | 0.0108 | 0.731 |
| 127 | 22.72 | 0.0524 | 0.1922 | 0.4623 | 0.0000 | 0.828 |
| 128 | 22.92 | 0.0248 | 0.0635 | 0.1372 | 0.0000 | 2.51 |
| 129 | 24.19 | 0.0180 | 0.0761 | 0.1727 | 0.2058 | 0.565 |
| 130 | 24.29 | 0.0289 | 0.1319 | 0.3002 | 0.2074 | 0.469 |
| 131 | 24.37 | 0.0338 | 0.1754 | 0.4048 | 0.2128 | 0.410 |
| 132 | 24.47 | 0.0476 | 0.1991 | 0.4480 | 0.1538 | 0.451 |
| 133 | 27.95 | 0.1989 | 0.4549 | 0.8825 | 0.0000 | 0.350 |
| 134 | 28.31 | 0.1880 | 0.4519 | 0.8857 | 0.0028 | 0.350 |
| 135 | 28.45 | 0.2158 | 0.6181 | 1.2570 | 0.0650 | 0.233 |
| 136 | 29.38 | 0.2529 | 0.5789 | 1.1226 | 1.0475 | 0.0979 |
| 137 | 30.51 | 0.1702 | 0.5478 | 1.1336 | 0.0000 | 0.291 |
| 138 | 30.59 | 0.1637 | 0.5483 | 1.1422 | 2.3322 | 0.0553 |
| 139 | 30.95 | 0.1144 | 0.4124 | 0.8660 | 1.8903 | 0.0691 |
| 140 | 31.04 | 0.1324 | 0.4518 | 0.9425 | 2.0430 | 0.0638 |
| 141 | 31.23 | 0.1306 | 0.4166 | 0.8612 | 0.7775 | 0.133 |
| 142 | 31.52 | 0.4660 | 0.7409 | 1.2855 | 1.1332 | 0.0849 |
| 143 | 31.59 | 0.2447 | 0.4605 | 0.8446 | 0.4866 | 0.168 |
| 144 | 31.92 | 0.3847 | 0.7582 | 1.3911 | 0.8805 | 0.0971 |
| 145 | 31.99 | 0.1976 | 0.4738 | 0.9168 | 0.4121 | 0.180 |
| 146 | 32.23 | 0.2517 | 0.6301 | 1.2257 | the rule fails | none |
| 147 | 32.32 | 0.3311 | 0.8578 | 1.6785 | 0.6048 | 0.109 |
| 148 | 32.40 | 0.2674 | 0.6418 | 1.2344 | 1.2614 | 0.0836 |
| 149 | 32.61 | 0.2047 | 0.4896 | 0.9431 | 0.5824 | 0.148 |
| 150 | 32.82 | 0.1795 | 0.4631 | 0.9047 | 0.6070 | 0.149 |
| 151 | 33.02 | 0.1942 | 0.5057 | 0.9895 | 0.6497 | 0.138 |
| 152 | 33.33 | 0.3842 | 0.8087 | 1.5011 | 0.9034 | 0.0930 |
| 153 | 34.22 | 0.3555 | 0.7513 | 1.3905 | 0.0000 | 0.212 |
| 154 | 36.55 | 0.7313 | 1.0491 | 1.7102 | 0.0602 | 0.143 |
| 155 | 36.98 | 0.2235 | 0.4254 | 0.7608 | 0.0029 | 0.372 |
| 156 | 37.10 | 0.2053 | 0.4006 | 0.7214 | 0.0000 | 0.397 |

Over the whole mesh at 300 K, with the branches numbered by frequency and the means weighted by heat capacity:

| Branch | Mean THz | Heat capacity (kJ/(m³ K)) | Mean speed (km/s) | Mean width (THz) | Particle conductivity (mW/(m K)) |
| --- | --- | --- | --- | --- | --- |
| 1 | 0.79 | 19.0 | 1.103 | 0.0629 | 65.8 |
| 2 | 0.88 | 19.3 | 0.874 | 0.0646 | 34.3 |
| 3 | 0.96 | 19.3 | 0.794 | 0.0669 | 20.9 |
| 4 | 1.03 | 19.5 | 0.735 | 0.0690 | 16.0 |
| 5 | 1.10 | 19.4 | 0.790 | 0.0713 | 28.1 |
| 6 | 1.16 | 19.4 | 0.693 | 0.0756 | 13.0 |
| 7 | 1.23 | 19.4 | 0.608 | 0.0787 | 7.8 |
| 8 | 1.30 | 19.4 | 0.652 | 0.0788 | 7.2 |
| 9 | 1.38 | 19.4 | 0.597 | 0.0824 | 5.4 |
| 10 | 1.47 | 19.4 | 0.635 | 0.0872 | 11.0 |
| 11 | 1.55 | 19.4 | 0.573 | 0.0903 | 5.9 |
| 12 | 1.66 | 19.4 | 0.453 | 0.1061 | 2.8 |
| 13 | 1.77 | 19.4 | 0.362 | 0.1473 | 1.2 |
| 14 | 1.84 | 19.4 | 0.355 | 0.1550 | 1.2 |
| 15 | 1.90 | 19.3 | 0.296 | 0.1574 | 0.8 |
| 16 | 1.96 | 19.3 | 0.296 | 0.1594 | 0.8 |
| 17 | 2.05 | 19.3 | 0.317 | 0.1656 | 0.9 |
| 18 | 2.11 | 19.3 | 0.277 | 0.1686 | 0.6 |
| 19 | 2.18 | 19.3 | 0.282 | 0.1749 | 0.6 |
| 20 | 2.22 | 19.3 | 0.277 | 0.1673 | 0.6 |
| 21 | 2.29 | 19.3 | 0.325 | 0.1698 | 0.9 |
| 22 | 2.36 | 19.3 | 0.349 | 0.1698 | 0.9 |
| 23 | 2.43 | 19.3 | 0.379 | 0.1689 | 1.4 |
| 24 | 2.51 | 19.2 | 0.316 | 0.1833 | 0.7 |
| 25 | 2.66 | 19.2 | 0.304 | 0.2018 | 0.6 |
| 26 | 2.74 | 19.2 | 0.357 | 0.1946 | 0.9 |
| 27 | 2.79 | 19.2 | 0.360 | 0.2007 | 0.9 |
| 28 | 2.84 | 19.2 | 0.311 | 0.2150 | 0.5 |
| 29 | 2.89 | 19.2 | 0.316 | 0.2195 | 0.6 |
| 30 | 2.97 | 19.1 | 0.226 | 0.2297 | 0.3 |
| 31 | 3.02 | 19.1 | 0.217 | 0.2174 | 0.3 |
| 32 | 3.07 | 19.1 | 0.207 | 0.2359 | 0.2 |
| 33 | 3.13 | 19.1 | 0.254 | 0.2305 | 0.3 |
| 34 | 3.19 | 19.1 | 0.266 | 0.2189 | 0.4 |
| 35 | 3.23 | 19.1 | 0.230 | 0.2340 | 0.3 |
| 36 | 3.29 | 19.1 | 0.262 | 0.2262 | 0.4 |
| 37 | 3.37 | 19.0 | 0.369 | 0.2059 | 0.8 |
| 38 | 3.44 | 19.0 | 0.373 | 0.2088 | 0.8 |
| 39 | 3.48 | 19.0 | 0.372 | 0.2038 | 0.8 |
| 40 | 3.53 | 19.0 | 0.400 | 0.1876 | 1.1 |
| 41 | 3.63 | 19.0 | 0.337 | 0.1840 | 0.8 |
| 42 | 3.68 | 18.9 | 0.364 | 0.1692 | 1.0 |
| 43 | 3.72 | 18.9 | 0.376 | 0.1709 | 1.1 |
| 44 | 3.77 | 18.9 | 0.368 | 0.1995 | 0.9 |
| 45 | 3.83 | 18.9 | 0.349 | 0.2195 | 0.8 |
| 46 | 3.89 | 18.9 | 0.324 | 0.2360 | 0.6 |
| 47 | 3.95 | 18.9 | 0.357 | 0.2444 | 0.8 |
| 48 | 4.03 | 18.8 | 0.328 | 0.2535 | 0.6 |
| 49 | 4.13 | 18.8 | 0.176 | 0.2500 | 0.2 |
| 50 | 4.21 | 18.8 | 0.278 | 0.2473 | 0.4 |
| 51 | 4.27 | 18.8 | 0.359 | 0.2469 | 0.6 |
| 52 | 4.33 | 18.7 | 0.307 | 0.2552 | 0.4 |
| 53 | 4.96 | 18.5 | 0.428 | 0.3569 | 1.0 |
| 54 | 5.17 | 18.4 | 0.402 | 0.3287 | 0.8 |
| 55 | 5.30 | 18.4 | 0.368 | 0.3495 | 0.5 |
| 56 | 5.40 | 18.3 | 0.321 | 0.3359 | 0.5 |
| 57 | 5.54 | 18.3 | 0.204 | 0.2677 | 0.3 |
| 58 | 5.65 | 18.2 | 0.187 | 0.2926 | 0.2 |
| 59 | 5.72 | 18.2 | 0.142 | 0.3112 | 0.1 |
| 60 | 5.88 | 18.1 | 0.199 | 0.3689 | 0.2 |
| 61 | 5.99 | 18.1 | 0.317 | 0.3686 | 0.7 |
| 62 | 6.14 | 18.0 | 0.410 | 0.4070 | 0.9 |
| 63 | 6.24 | 18.0 | 0.421 | 0.3936 | 0.8 |
| 64 | 6.35 | 17.9 | 0.469 | 0.3897 | 0.8 |
| 65 | 6.80 | 17.7 | 0.206 | 0.3575 | 0.2 |
| 66 | 6.89 | 17.6 | 0.289 | 0.3371 | 0.6 |
| 67 | 6.97 | 17.6 | 0.409 | 0.3580 | 1.1 |
| 68 | 7.06 | 17.5 | 0.468 | 0.3317 | 1.0 |
| 69 | 8.26 | 16.9 | 0.607 | 0.3584 | 1.4 |
| 70 | 8.32 | 16.9 | 0.571 | 0.3142 | 1.6 |
| 71 | 8.37 | 16.8 | 0.557 | 0.3278 | 1.6 |
| 72 | 8.41 | 16.8 | 0.526 | 0.3233 | 1.6 |
| 73 | 8.76 | 16.6 | 0.124 | 0.2429 | 0.1 |
| 74 | 8.80 | 16.6 | 0.085 | 0.2496 | 0.0 |
| 75 | 8.83 | 16.6 | 0.082 | 0.2346 | 0.0 |
| 76 | 8.89 | 16.5 | 0.092 | 0.2557 | 0.0 |
| 77 | 8.95 | 16.5 | 0.157 | 0.2156 | 0.1 |
| 78 | 9.01 | 16.4 | 0.214 | 0.2223 | 0.2 |
| 79 | 9.05 | 16.4 | 0.219 | 0.2232 | 0.2 |
| 80 | 9.09 | 16.4 | 0.203 | 0.2158 | 0.2 |
| 81 | 9.17 | 16.3 | 0.284 | 0.2197 | 0.4 |
| 82 | 9.23 | 16.3 | 0.367 | 0.2407 | 0.7 |
| 83 | 9.27 | 16.3 | 0.371 | 0.2476 | 0.6 |
| 84 | 9.32 | 16.3 | 0.350 | 0.2700 | 0.5 |
| 85 | 9.53 | 16.1 | 0.272 | 0.3048 | 0.3 |
| 86 | 9.64 | 16.0 | 0.279 | 0.3066 | 0.3 |
| 87 | 9.68 | 16.0 | 0.305 | 0.3081 | 0.3 |
| 88 | 9.73 | 16.0 | 0.338 | 0.3283 | 0.4 |
| 89 | 10.78 | 15.3 | 0.889 | 0.5964 | 1.6 |
| 90 | 10.89 | 15.2 | 0.902 | 0.5568 | 1.7 |
| 91 | 10.99 | 15.2 | 0.956 | 0.5526 | 2.4 |
| 92 | 11.09 | 15.1 | 1.054 | 0.5423 | 3.3 |
| 93 | 11.64 | 14.7 | 0.421 | 0.4254 | 0.4 |
| 94 | 11.70 | 14.7 | 0.401 | 0.4241 | 0.4 |
| 95 | 11.76 | 14.6 | 0.434 | 0.4310 | 0.5 |
| 96 | 11.83 | 14.6 | 0.544 | 0.4196 | 0.9 |
| 97 | 12.41 | 14.2 | 1.171 | 0.6765 | 1.7 |
| 98 | 12.57 | 14.1 | 1.160 | 0.6297 | 1.9 |
| 99 | 12.65 | 14.0 | 1.167 | 0.6124 | 1.9 |
| 100 | 12.76 | 13.9 | 1.153 | 0.5700 | 2.2 |
| 101 | 13.55 | 13.4 | 0.228 | 0.2976 | 0.2 |
| 102 | 13.63 | 13.3 | 0.202 | 0.2812 | 0.1 |
| 103 | 13.68 | 13.3 | 0.263 | 0.3032 | 0.2 |
| 104 | 13.73 | 13.2 | 0.297 | 0.2966 | 0.3 |
| 105 | 14.41 | 12.8 | 0.191 | 0.1311 | 0.2 |
| 106 | 14.43 | 12.7 | 0.214 | 0.1519 | 0.2 |
| 107 | 14.47 | 12.7 | 0.208 | 0.1741 | 0.2 |
| 108 | 14.51 | 12.7 | 0.243 | 0.1931 | 0.2 |
| 109 | 14.78 | 12.5 | 0.150 | 0.1857 | 0.1 |
| 110 | 14.87 | 12.4 | 0.132 | 0.2270 | 0.1 |
| 111 | 14.93 | 12.4 | 0.207 | 0.2035 | 0.2 |
| 112 | 14.99 | 12.3 | 0.260 | 0.1818 | 0.3 |
| 113 | 16.66 | 11.1 | 0.144 | 0.2766 | 0.1 |
| 114 | 16.69 | 11.1 | 0.133 | 0.2461 | 0.0 |
| 115 | 16.72 | 11.1 | 0.125 | 0.2430 | 0.0 |
| 116 | 16.76 | 11.1 | 0.147 | 0.2108 | 0.1 |
| 117 | 17.58 | 10.5 | 0.183 | 0.1050 | 0.2 |
| 118 | 17.66 | 10.4 | 0.213 | 0.1329 | 0.2 |
| 119 | 17.69 | 10.4 | 0.229 | 0.1296 | 0.3 |
| 120 | 17.76 | 10.4 | 0.251 | 0.1382 | 0.3 |
| 121 | 18.64 | 9.7 | 0.164 | 0.3348 | 0.1 |
| 122 | 18.84 | 9.6 | 0.166 | 0.2370 | 0.1 |
| 123 | 18.89 | 9.6 | 0.172 | 0.2159 | 0.1 |
| 124 | 18.90 | 9.6 | 0.172 | 0.1919 | 0.1 |
| 125 | 22.45 | 7.3 | 0.110 | 0.1735 | 0.0 |
| 126 | 22.56 | 7.3 | 0.138 | 0.2740 | 0.0 |
| 127 | 22.61 | 7.2 | 0.146 | 0.2532 | 0.0 |
| 128 | 22.81 | 7.1 | 0.159 | 0.1259 | 0.1 |
| 129 | 24.30 | 6.3 | 0.390 | 0.2034 | 0.3 |
| 130 | 24.41 | 6.2 | 0.374 | 0.2604 | 0.2 |
| 131 | 24.51 | 6.2 | 0.492 | 0.2320 | 0.5 |
| 132 | 24.61 | 6.1 | 0.531 | 0.2696 | 0.8 |
| 133 | 28.59 | 4.3 | 1.110 | 1.0881 | 0.3 |
| 134 | 28.91 | 4.2 | 1.038 | 1.1009 | 0.3 |
| 135 | 29.09 | 4.1 | 1.132 | 1.1583 | 0.4 |
| 136 | 29.86 | 3.8 | 0.844 | 1.5405 | 0.1 |
| 137 | 30.67 | 3.5 | 0.381 | 2.5141 | 0.0 |
| 138 | 30.88 | 3.5 | 0.422 | 2.7845 | 0.0 |
| 139 | 31.16 | 3.4 | 0.479 | 1.7406 | 0.0 |
| 140 | 31.26 | 3.3 | 0.407 | 2.0744 | 0.0 |
| 141 | 31.41 | 3.3 | 0.454 | 1.9547 | 0.0 |
| 142 | 31.60 | 3.2 | 0.344 | 2.0884 | 0.0 |
| 143 | 31.76 | 3.2 | 0.427 | 2.4265 | 0.0 |
| 144 | 31.94 | 3.1 | 0.366 | 2.9064 | 0.0 |
| 145 | 32.24 | 3.0 | 0.283 | 2.1328 | 0.0 |
| 146 | 32.34 | 3.0 | 0.263 | the rule fails | 0.0 |
| 147 | 32.44 | 3.0 | 0.315 | 1.9909 | 0.0 |
| 148 | 32.63 | 2.9 | 0.430 | 1.6631 | 0.0 |
| 149 | 32.87 | 2.8 | 0.688 | 1.3118 | 0.1 |
| 150 | 33.06 | 2.8 | 0.831 | 1.4896 | 0.1 |
| 151 | 33.25 | 2.7 | 1.014 | 1.3376 | 0.2 |
| 152 | 33.51 | 2.7 | 1.405 | 1.3137 | 0.3 |
| 153 | 34.50 | 2.4 | 1.792 | 1.9969 | 0.8 |
| 154 | 35.10 | 2.3 | 1.629 | 1.3902 | 0.5 |
| 155 | 35.39 | 2.2 | 1.795 | 1.2991 | 0.5 |
| 156 | 35.53 | 2.2 | 1.703 | 1.2048 | 0.5 |

The heat capacity comes to 2.20 MJ/(m³ K), and the last column to 0.296 W/(m K). The mean mode moves at 0.40 km/s and has a width of 0.30 THz, against a mean spacing between branches of 36.99/156 = 0.24 THz. Weighted by the particle conductivity, the median speed is 1.41 km/s, the median lifetime 3.1 ps and the median mean free path 4.4 nm.

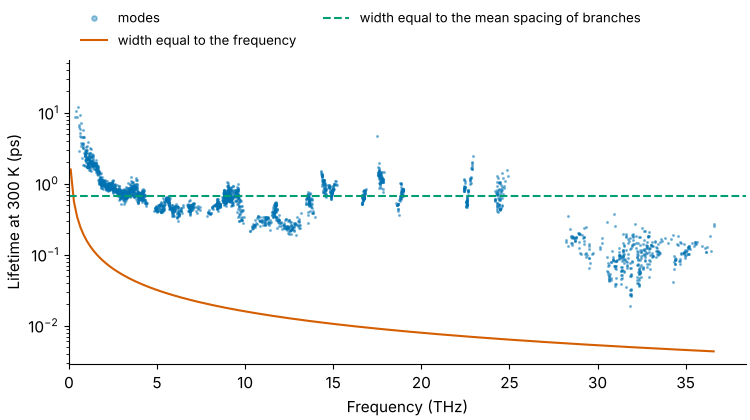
The lifetimes at 300 K of 2,500 modes of S9, picked at random from the mesh's distinct wave vectors. Modes below the dashed line overlap their neighbours, as do some above it where branches crowd. Below the solid line a mode would hardly oscillate, and none of those drawn lies there. The short lifetimes in flat branches from 32.2 THz up are probably artefacts of the rule for isotopes, which fails there.

#### The conductivity

Conductivities are in W/(m K). x, y and z are the Cartesian axes in which the conventional cell's unit vectors are a = (1.000, 0.000, 0.000), b = (0.208, −0.978, 0.001), c = (0.094, 0.021, −0.995).

| T (K) | xx | yy | zz | yz | xz | xy | Mean as particles | Mean between branches | Mean in total | Width ÷ frequency, capped at 100%, mean by heat capacity |
| --- | --- | --- | --- | --- | --- | --- | --- | --- | --- | --- |
| 50 | 1.881 | 1.362 | 2.233 | −0.067 | 0.098 | −0.051 | 1.758 | 0.067 | 1.825 | 0.9% |
| 100 | 1.020 | 0.725 | 1.157 | 0.020 | 0.022 | −0.029 | 0.812 | 0.155 | 0.967 | 1.9% |
| 150 | 0.808 | 0.588 | 0.894 | 0.043 | 0.000 | −0.022 | 0.551 | 0.212 | 0.764 | 2.8% |
| 200 | 0.714 | 0.538 | 0.780 | 0.052 | −0.010 | −0.019 | 0.424 | 0.253 | 0.677 | 3.5% |
| 300 | 0.636 | 0.510 | 0.688 | 0.058 | −0.018 | −0.019 | 0.296 | 0.315 | 0.611 | 4.9% |
| 400 | 0.610 | 0.515 | 0.659 | 0.058 | −0.021 | −0.022 | 0.231 | 0.364 | 0.595 | 6.2% |
| 500 | 0.604 | 0.530 | 0.650 | 0.055 | −0.022 | −0.024 | 0.191 | 0.403 | 0.594 | 7.5% |
| 600 | 0.604 | 0.548 | 0.649 | 0.052 | −0.021 | −0.026 | 0.163 | 0.437 | 0.600 | 8.8% |
| 750 | 0.612 | 0.576 | 0.653 | 0.047 | −0.020 | −0.028 | 0.135 | 0.479 | 0.614 | 10.8% |
| 900 | 0.624 | 0.606 | 0.661 | 0.043 | −0.018 | −0.030 | 0.114 | 0.516 | 0.630 | 12.8% |

At 300 K the principal values are 0.492, 0.630 and 0.712, and the terms between branches give 52% of the mean. From 300 to 600 K the mean goes as T to the power −0.03, where particles with a classical heat capacity would give −1. The value at 50 K hangs on few modes, and is the least sure.

With the heat capacity C, the mean conductivity gives the diffusivity κ/C, which sets how fast a change of temperature spreads, and the effusivity √(κC), which sets how much heat a surface takes up.

| T (K) | κ (W/(m K)) | C (MJ/(m³ K)) | Diffusivity (mm²/s) | Effusivity (W √s/(m² K)) |
| --- | --- | --- | --- | --- |
| 100 | 0.967 | 1.18 | 0.819 | 1070 |
| 300 | 0.611 | 2.20 | 0.278 | 1160 |
| 600 | 0.600 | 2.71 | 0.222 | 1280 |

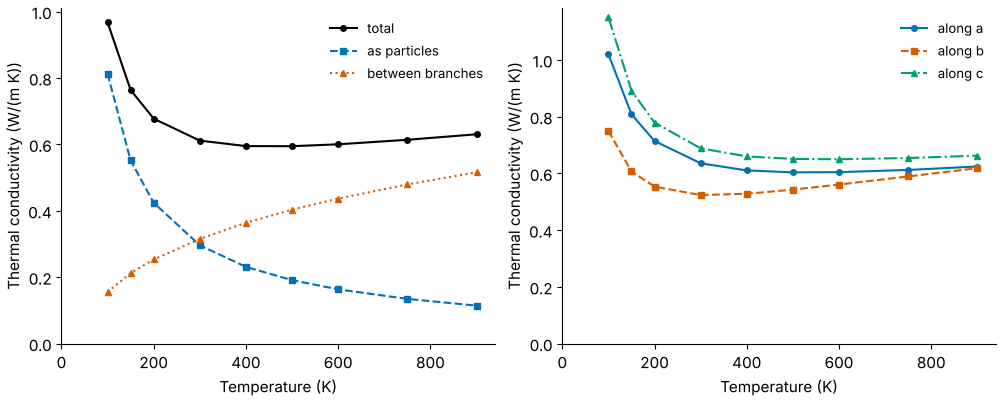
The lattice's thermal conductivity of S9, from the first run (on a mesh, with Lorentzian lines), as the mean over directions with its two parts (left), and in total along the conventional cell's axes (right).

#### Which phonons carry it

| Frequency (THz) | Particle conductivity at 300 K (mW/(m K)) |
| --- | --- |
| 0.00 to 1.86 | 220.8 |
| 1.86 to 3.71 | 19.8 |
| 3.71 to 5.57 | 8.6 |
| 5.57 to 7.42 | 6.9 |
| 7.42 to 9.28 | 8.2 |
| 9.28 to 11.13 | 9.2 |
| 11.13 to 12.99 | 11.6 |
| 12.99 to 14.84 | 2.3 |
| 14.84 to 16.70 | 0.7 |
| 16.70 to 18.55 | 1.2 |
| 18.55 to 20.41 | 0.3 |
| 20.41 to 22.26 | 0.0 |
| 22.26 to 24.12 | 0.2 |
| 24.12 to 25.97 | 1.9 |
| 25.97 to 27.83 | 0.0 |
| 27.83 to 29.68 | 1.1 |
| 29.68 to 31.54 | 0.2 |
| 31.54 to 33.39 | 0.5 |
| 33.39 to 35.25 | 1.2 |
| 35.25 to 37.10 | 1.5 |

| Mean free path up to (nm) | Share of the particle conductivity |
| --- | --- |
| 0.12 | 0.9% |
| 0.24 | 4.7% |
| 0.48 | 16.1% |
| 0.96 | 26.6% |
| 1.9 | 36.6% |
| 3.9 | 47.9% |
| 7.7 | 63.0% |
| 15 | 76.7% |
| 31 | 87.3% |

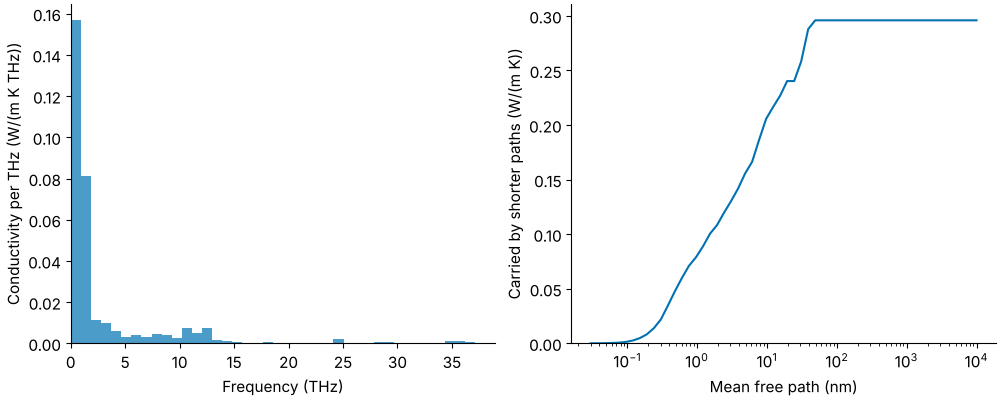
Which phonons of S9 carry the particle part of the conductivity at 300 K, by frequency (left) and accumulated over mean free path (right). Half of it comes from under 0.9 THz, and half from paths shorter than 4.4 nm.

Walls a distance L apart add a rate of about v/L to each mode. This is the mean conductivity with them, taking the terms between branches as unchanged, beside that of an isotopically pure crystal.

| T (K) | Large crystal | L = 10 nm | L = 30 nm | L = 100 nm | L = 1,000 nm | No isotopes |
| --- | --- | --- | --- | --- | --- | --- |
| 100 | 0.967 | 0.484 | 0.638 | 0.793 | 0.940 | 0.971 |
| 300 | 0.611 | 0.510 | 0.555 | 0.588 | 0.609 | 0.618 |
| 600 | 0.600 | 0.564 | 0.583 | 0.594 | 0.600 | 0.607 |

#### Convergence

At 300 K, as means over directions in W/(m K):

| Run | Wave vectors | Range of the constants (Å) | As particles | Between branches | Total |
| --- | --- | --- | --- | --- | --- |
| Main | 120 | 5.13 | 0.296 | 0.315 | 0.611 |
| Coarser mesh | 35 | 5.13 | 0.298 | 0.315 | 0.614 |
| Coarser mesh and shorter range | 35 | 4.21 | 0.306 | 0.315 | 0.620 |

The runs' differences give an error bar on the mean at 300 K. Where the finer mesh gives more, what a mesh misses is taken to go as its spacing.

| Source | Arithmetic | Change (W/(m K)) |
| --- | --- | --- |
| Mesh | 0.614 − 0.611 | 0.003 |
| Range of the constants | 0.620 − 0.614 | 0.006 |

The root of the sum of their squares is 0.007 W/(m K).

A finite mesh misses the longest sound waves, and relaxation times treat collisions that keep the crystal momentum as if they resisted the flow. Both tend to make the value too low, and leaving out four-phonon scattering and defects makes it too high.

### The polymorph's values

At 300 K the mean is 0.611 ± 0.007 W/(m K). That bar is the mean's alone, and covers the mesh and the range of the third-order constants, but those constants weren't tested against DFT for S9. It doesn't cover the harmonic supercell's size, four-phonon scattering, the shift of frequencies with temperature or defects, which may matter more.

At 300 K S9 conducts 0.636, 0.524 and 0.688 W/(m K) along its conventional axes a, b and c. Half of its particle part comes from mean free paths under 4.4 nm, and grains of 30 nm would bring the mean down to 0.555 W/(m K).

The formula for the coherence counts beating within one layer, chain or molecular unit as flow, even where no force joins that unit to the next. So it can overstate the conductivity across weak bonds, and with it the mean, which the bar doesn't cover. With the force constants interpolated between the supercell's own wave vectors, S9 has imaginary modes down to 0.30i THz, which are left out of any sum that meets them. At q = (0, 0, −1/2) in the conventional cell's reciprocal axes, interpolation gives 0.30i THz, and a supercell that holds that wave vector gives 0.28 THz. So that mode is an artefact of the interpolation. In S9 46% of the rms force at 600 K isn't harmonic, so its values at that temperature and above are rough. No separate long-range electric term is added to the phonons, so the splitting of longitudinal from transverse optical modes is missing at Γ and rough near it. The values are for a perfect crystal, and assume that the phase survives at each temperature.

The terms between branches here have Lorentzian lines, which overstate the pairs of modes that lie far apart in frequency. A rough test took the modes as damped oscillators instead, with 16 wave vectors, a small supercell and the widths found before. At 300 K it lowers the mean conductivity of S9 by 9%, or 13% in the worst direction. So the values with Lorentzians are probably too high by about that much, which their bars don't cover.

These values are the first run's, whose Lorentzian lines overstate the terms between branches. Those of the later run, with no mesh and with damped oscillators, replace them.

## Inelastic neutron scattering of polymorph S9

The phonons here are calculated in the learned interatomic potential that was used for the structure search.

A neutron that creates a phonon loses that phonon's energy, so the scattering at each momentum transfer Q maps the spectrum. For one mode of angular frequency ω and eigenvector e, the strength is |Σ b·exp(−Q·U·Q/2)·(Q·e)/√m|²·(n + 1)·ħ/(2ω). Σ runs over the primitive cell's N atoms, b is the natural element's coherent scattering length in pymatgen's table, U the atom's mean square displacement, m its mass and n the mode's occupation. The dynamical matrix is taken at Q with the atoms' positions in its phases, so e already holds the phase factor through which the atoms interfere. S(Q, E) is the sum of the strengths in an energy bin, averaged over the directions of Q, and divided by N and by the bin's width. Modes under 0.1 THz are left out.

### Polymorph S9

The phonons are the learned potential's, from a supercell of 2756 atoms. In each of 40 shells of Q, 0.25 1/Å thick, 100 vectors were drawn at random. The table gives S(Q, E) in thousandths of fm² per meV and atom, averaged over ranges of Q in 1/Å. Empty rows are skipped. Below the optical modes the scattering comes from few of the vectors, and is the least sure. Warming fills the low modes, but its thermal factor also weakens every one-phonon line, so the warm spectrum can lie under the cold one at high energies.

| Energy (meV) | 20 K, Q 0 to 2 | 20 K, Q 2 to 4 | 20 K, Q 4 to 6 | 20 K, Q 6 to 8 | 20 K, Q 8 to 10 | 300 K, Q 2 to 10 |
| --- | --- | --- | --- | --- | --- | --- |
| 0.0 to 2.6 | 1.9 | 30.3 | 46.4 | 101.3 | 179.1 | 337.1 |
| 2.6 to 5.2 | 8.0 | 63.0 | 172.9 | 301.1 | 428.1 | 555.6 |
| 5.2 to 7.8 | 7.9 | 56.1 | 149.2 | 243.3 | 343.2 | 310.6 |
| 7.8 to 10.4 | 8.6 | 59.2 | 150.6 | 254.0 | 362.8 | 224.1 |
| 10.4 to 13.0 | 4.8 | 51.3 | 126.6 | 208.3 | 297.8 | 156.3 |
| 13.0 to 15.6 | 4.7 | 42.0 | 105.0 | 169.4 | 254.8 | 122.2 |
| 15.6 to 18.3 | 3.6 | 28.3 | 67.1 | 110.5 | 167.4 | 72.8 |
| 18.3 to 20.9 | 0.5 | 4.5 | 9.9 | 16.0 | 27.5 | 9.9 |
| 20.9 to 23.5 | 2.0 | 16.1 | 38.8 | 65.8 | 97.6 | 37.1 |
| 23.5 to 26.1 | 2.6 | 16.3 | 39.4 | 67.3 | 100.6 | 36.7 |
| 26.1 to 28.7 | 1.6 | 8.5 | 21.1 | 38.1 | 52.4 | 19.8 |
| 28.7 to 31.3 | 0.7 | 3.7 | 9.8 | 16.1 | 23.8 | 8.6 |
| 31.3 to 33.9 | 0.3 | 1.7 | 5.1 | 8.2 | 11.3 | 3.9 |
| 33.9 to 36.5 | 1.5 | 10.6 | 28.4 | 41.4 | 62.7 | 18.7 |
| 36.5 to 39.1 | 3.1 | 17.7 | 48.7 | 74.7 | 112.9 | 30.2 |
| 39.1 to 41.7 | 1.7 | 7.6 | 19.1 | 32.3 | 48.5 | 13.0 |
| 41.7 to 44.3 | 0.3 | 1.8 | 5.7 | 9.6 | 13.5 | 4.0 |
| 44.3 to 46.9 | 0.6 | 3.7 | 10.4 | 17.4 | 23.7 | 6.8 |
| 46.9 to 49.6 | 1.3 | 6.1 | 17.9 | 29.9 | 39.8 | 10.1 |
| 49.6 to 52.2 | 0.8 | 3.2 | 8.3 | 14.7 | 21.1 | 5.7 |
| 52.2 to 54.8 | 0.5 | 2.3 | 6.7 | 11.6 | 15.8 | 4.3 |
| 54.8 to 57.4 | 0.8 | 4.2 | 15.6 | 22.6 | 34.0 | 8.3 |
| 57.4 to 60.0 | 0.5 | 2.6 | 11.6 | 16.1 | 27.4 | 5.9 |
| 60.0 to 62.6 | 0.8 | 4.2 | 19.0 | 26.8 | 39.3 | 8.7 |
| 62.6 to 65.2 | 0.0 | 0.1 | 0.2 | 0.1 | 0.5 | 0.1 |
| 67.8 to 70.4 | 0.8 | 3.2 | 14.5 | 21.4 | 28.8 | 6.7 |
| 70.4 to 73.0 | 0.2 | 1.0 | 7.5 | 8.1 | 14.6 | 3.3 |
| 73.0 to 75.6 | 0.2 | 1.2 | 8.9 | 9.8 | 16.3 | 3.7 |
| 75.6 to 78.2 | 0.5 | 2.3 | 9.9 | 13.8 | 22.2 | 5.3 |
| 78.2 to 80.9 | 0.2 | 0.6 | 3.0 | 3.6 | 5.9 | 1.5 |
| 91.3 to 93.9 | 0.8 | 2.0 | 6.6 | 13.5 | 16.4 | 4.3 |
| 93.9 to 96.5 | 0.3 | 0.7 | 2.2 | 4.7 | 5.7 | 1.5 |
| 99.1 to 101.7 | 0.8 | 2.4 | 8.7 | 13.9 | 19.5 | 4.9 |
| 101.7 to 104.3 | 0.2 | 0.4 | 1.8 | 3.0 | 4.7 | 1.0 |
| 114.8 to 117.4 | 0.1 | 0.5 | 1.0 | 2.0 | 2.5 | 0.7 |
| 117.4 to 120.0 | 0.2 | 1.4 | 2.7 | 5.6 | 7.5 | 2.1 |
| 120.0 to 122.6 | 0.1 | 1.8 | 2.6 | 6.4 | 8.1 | 2.3 |
| 122.6 to 125.2 | 0.1 | 1.0 | 1.4 | 3.4 | 4.6 | 1.3 |
| 125.2 to 127.8 | 0.2 | 1.7 | 2.6 | 5.8 | 8.7 | 2.1 |
| 127.8 to 130.4 | 0.4 | 4.7 | 6.6 | 15.3 | 20.7 | 5.3 |
| 130.4 to 133.0 | 0.4 | 3.5 | 4.8 | 12.7 | 14.7 | 4.3 |
| 133.0 to 135.6 | 0.4 | 4.7 | 7.1 | 17.3 | 22.5 | 5.8 |
| 135.6 to 138.2 | 0.2 | 2.9 | 4.5 | 10.8 | 13.3 | 3.5 |
| 138.2 to 140.8 | 0.1 | 0.9 | 1.4 | 3.7 | 4.2 | 1.1 |
| 140.8 to 143.4 | 0.1 | 1.3 | 1.9 | 4.4 | 5.0 | 1.5 |
| 143.4 to 146.1 | 0.1 | 1.9 | 2.7 | 6.7 | 8.1 | 2.4 |
| 146.1 to 148.7 | 0.1 | 1.0 | 1.2 | 3.0 | 4.1 | 1.2 |
| 148.7 to 151.3 | 0.0 | 0.4 | 0.6 | 1.3 | 2.1 | 0.5 |
| 151.3 to 153.9 | 0.0 | 0.1 | 0.2 | 0.4 | 0.7 | 0.2 |

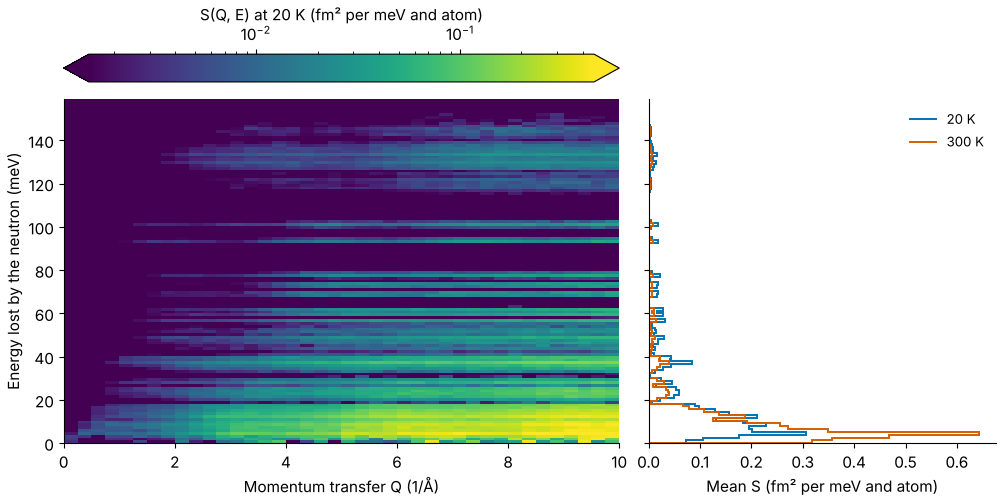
The coherent one-phonon scattering by a powder of S9 at 20 K (left, on a logarithmic scale), and its mean over Q from 2 to 10 1/Å at two temperatures (right). The speckle comes from sampling 100 vectors in each shell of Q.

These are the peaks of the mean spectrum at 20 K. A peak is a bin, 1.30 meV wide, that stands over three combined standard errors above the dip between it and any higher one. The search starts after the first bin that lies wholly above 0.1 THz, and at most the ten highest are listed.

| Energy (meV) | THz | S (fm² per meV and atom) | Standard error of S over ten batches of directions |
| --- | --- | --- | --- |
| 4.6 | 1.10 | 0.3059 | ±0.0077 |
| 8.5 | 2.05 | 0.2293 | ±0.0021 |
| 12.4 | 3.00 | 0.2100 | ±0.0021 |
| 24.1 | 5.83 | 0.0591 | ±0.0014 |
| 28.0 | 6.78 | 0.0461 | ±0.0010 |
| 37.2 | 8.99 | 0.0851 | ±0.0014 |
| 48.9 | 11.82 | 0.0294 | ±0.0007 |
| 56.7 | 13.72 | 0.0312 | ±0.0005 |
| 59.3 | 14.35 | 0.0282 | ±0.0007 |
| 61.9 | 14.98 | 0.0277 | ±0.0005 |

### Limits

As a test, six supercells were drawn from the harmonic phonons' own distribution of displacements, with zero-point motion. This is the rms force that the harmonic constants miss in them, as a share of the whole, at the first of 100, 300 and 600 K where it passes 40%. The test's supercell is smaller than the phonons', and has harmonic constants of its own. A large share need not shift an element's mean frequency much.

| T (K) | All atoms of S9 | B | O | F | Sn |
| --- | --- | --- | --- | --- | --- |
| 600 | 46% | 34% | 42% | 54% | 50% |

The bars cover the sampling alone. Incoherent scattering, absorption, scattering by several phonons and the modes' widths are left out, as is which Q and E an instrument can reach. With the force constants interpolated between the supercell's own wave vectors, S9 has imaginary modes down to 0.30i THz, which are left out of any sum that meets them. At q = (0, 0, −1/2) in the conventional cell's reciprocal axes, interpolation gives 0.30i THz, and a supercell that holds that wave vector gives 0.28 THz. So that mode is an artefact of the interpolation. In S9 46% of the rms force at 600 K isn't harmonic, so its values at that temperature and above are rough. No separate long-range electric term is added to the phonons, so the splitting of longitudinal from transverse optical modes is missing at Γ and rough near it. Neutrons are strongly absorbed by natural B, and that absorption is left out.

## Powder patterns and thermal motion of polymorph S9

DFT here is VASP in r²SCAN+rVV10.

The phonons here are calculated in the learned interatomic potential that was used for the structure search.

A powder pattern is how a laboratory would recognise the phase. The lines' places follow from the cell by Bragg's law, λ = 2d sin θ, and their strengths from the structure factor F = Σ f·exp(−2π² g·U·g)·exp(2πi g·r), summed over the atoms. Here g is the reciprocal vector of length 1/d, r an atom's place, U its tensor of mean square displacements, and f its scattering strength. For X-rays f starts at the atomic number and falls with sin θ/λ, and for neutrons it's a fixed length, which doesn't grow with the atomic number. Both come from standard tables for neutral, natural atoms. The wavelength is set to λ = 1.5406 Å (copper Kα₁) throughout.

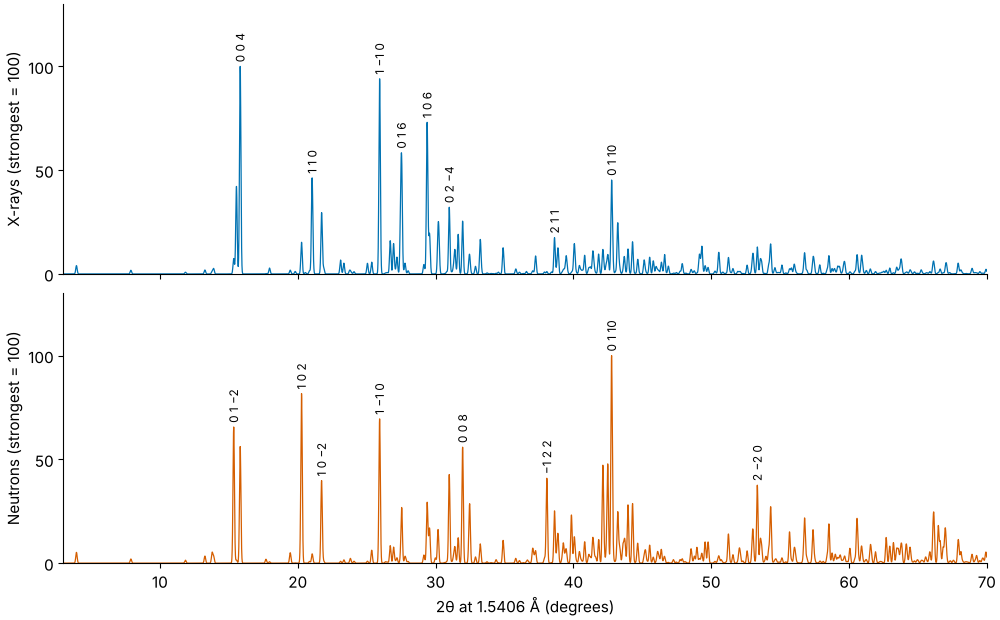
The calculated powder pattern of S9, for X-rays (top) and neutrons (bottom). Lines are given a full width of 0.12°, and some strong peaks are labelled, in the conventional cell of S9, by the reflection that adds the most at their top.

### Polymorph S9

DFT's static cell, in P1, has a = 4.628, b = 6.753 and c = 22.365 Å, with α = 89.8°, β = 84.2° and γ = 76.5°. The thermal strain comes from the learned potential's phonons in twelve strained cells. To first order it is the elastic compliance times Σ E·γ/V, where E is a mode's energy with its zero-point part, γ its Grüneisen tensor and V the volume. At 300 K that gives 1.49%, 1.21% and 0.56% along a, b and c. The cell then has a = 4.696, b = 6.834 and c = 22.489 Å, with α = 89.6°, β = 84.4° and γ = 77.4°, which is 3.7% larger in volume. The fractional coordinates are left as DFT's.

#### Thermal motion

An atom of mass m has U = Σ E·e·e*/(m·ω²), averaged over the mesh's wave vectors and summed over the branches, where E is a mode's energy with its zero-point part and e the atom's part of its eigenvector. These come from the learned potential's harmonic phonons, on a mesh of 14×10×2. A finite mesh misses a little of the longest waves' motion. At 300 K the distinct sites have the following, in Å², with B = 8π²U for the mean.

| Element and Wyckoff letter | x | y | z | Least U | Middle | Greatest | Mean U | B |
| --- | --- | --- | --- | --- | --- | --- | --- | --- |
| B a | 0.7030 | 0.0770 | 0.2306 | 0.0121 | 0.0156 | 0.0270 | 0.0182 | 1.44 |
| B a | 0.5882 | 0.7218 | 0.2427 | 0.0117 | 0.0177 | 0.0311 | 0.0202 | 1.59 |
| B a | 0.2564 | 0.6162 | 0.4759 | 0.0112 | 0.0158 | 0.0255 | 0.0175 | 1.38 |
| B a | 0.1338 | 0.2702 | 0.4918 | 0.0123 | 0.0179 | 0.0267 | 0.0190 | 1.50 |
| B a | 0.6218 | 0.9771 | 0.7377 | 0.0116 | 0.0175 | 0.0256 | 0.0182 | 1.44 |
| B a | 0.5231 | 0.6212 | 0.7502 | 0.0128 | 0.0215 | 0.0273 | 0.0205 | 1.62 |
| B a | 0.1655 | 0.5286 | 0.9836 | 0.0119 | 0.0158 | 0.0268 | 0.0182 | 1.44 |
| B a | 0.0496 | 0.1749 | 0.9962 | 0.0119 | 0.0184 | 0.0306 | 0.0203 | 1.60 |
| O a | 0.1255 | 0.3561 | 0.0188 | 0.0115 | 0.0172 | 0.0338 | 0.0208 | 1.64 |
| O a | 0.6653 | 0.9026 | 0.2654 | 0.0114 | 0.0167 | 0.0343 | 0.0208 | 1.64 |
| O a | 0.2161 | 0.4497 | 0.5128 | 0.0113 | 0.0173 | 0.0311 | 0.0199 | 1.57 |
| O a | 0.5865 | 0.8057 | 0.7737 | 0.0113 | 0.0199 | 0.0313 | 0.0208 | 1.64 |
| F a | 0.7609 | 0.0348 | 0.1693 | 0.0122 | 0.0256 | 0.0617 | 0.0332 | 2.62 |
| F a | 0.0734 | 0.6669 | 0.1071 | 0.0168 | 0.0191 | 0.0253 | 0.0204 | 1.61 |
| F a | 0.6363 | 0.4730 | 0.1087 | 0.0194 | 0.0213 | 0.0243 | 0.0217 | 1.71 |
| F a | 0.9134 | 0.0911 | 0.0466 | 0.0170 | 0.0234 | 0.0647 | 0.0350 | 2.77 |
| F a | 0.8447 | 0.5730 | 0.2206 | 0.0186 | 0.0342 | 0.0456 | 0.0328 | 2.59 |
| F a | 0.3938 | 0.7676 | 0.1978 | 0.0161 | 0.0307 | 0.0399 | 0.0289 | 2.28 |
| F a | 0.4572 | 0.2445 | 0.2413 | 0.0212 | 0.0286 | 0.0398 | 0.0299 | 2.36 |
| F a | 0.4209 | 0.5925 | 0.0022 | 0.0144 | 0.0187 | 0.0390 | 0.0240 | 1.90 |
| F a | 0.3062 | 0.5703 | 0.4147 | 0.0112 | 0.0259 | 0.0561 | 0.0311 | 2.45 |
| F a | 0.6135 | 0.2103 | 0.3545 | 0.0167 | 0.0196 | 0.0261 | 0.0208 | 1.64 |
| F a | 0.1760 | 0.0182 | 0.3560 | 0.0196 | 0.0216 | 0.0247 | 0.0220 | 1.74 |
| F a | 0.4490 | 0.6392 | 0.2930 | 0.0162 | 0.0229 | 0.0648 | 0.0346 | 2.73 |
| F a | 0.3880 | 0.1189 | 0.4683 | 0.0174 | 0.0284 | 0.0421 | 0.0293 | 2.31 |
| F a | 0.9359 | 0.3125 | 0.4471 | 0.0164 | 0.0324 | 0.0342 | 0.0276 | 2.18 |
| F a | 0.9215 | 0.6980 | 0.9939 | 0.0212 | 0.0288 | 0.0363 | 0.0288 | 2.27 |
| F a | 0.9569 | 0.1414 | 0.2495 | 0.0143 | 0.0192 | 0.0383 | 0.0239 | 1.89 |
| F a | 0.6818 | 0.9210 | 0.6764 | 0.0115 | 0.0319 | 0.0573 | 0.0336 | 2.65 |
| F a | 0.1742 | 0.7713 | 0.5978 | 0.0179 | 0.0217 | 0.0237 | 0.0211 | 1.66 |
| F a | 0.7336 | 0.5818 | 0.6001 | 0.0196 | 0.0215 | 0.0230 | 0.0214 | 1.69 |
| F a | 0.9988 | 0.1873 | 0.5425 | 0.0172 | 0.0246 | 0.0556 | 0.0325 | 2.56 |
| F a | 0.7815 | 0.4902 | 0.7213 | 0.0176 | 0.0390 | 0.0492 | 0.0353 | 2.78 |
| F a | 0.3011 | 0.6630 | 0.7110 | 0.0171 | 0.0418 | 0.0446 | 0.0345 | 2.72 |
| F a | 0.3742 | 0.1427 | 0.7452 | 0.0209 | 0.0307 | 0.0392 | 0.0303 | 2.39 |
| F a | 0.5138 | 0.6826 | 0.4920 | 0.0143 | 0.0175 | 0.0359 | 0.0226 | 1.78 |
| F a | 0.2232 | 0.4850 | 0.9224 | 0.0121 | 0.0266 | 0.0589 | 0.0325 | 2.57 |
| F a | 0.5371 | 0.1170 | 0.8598 | 0.0171 | 0.0191 | 0.0241 | 0.0201 | 1.59 |
| F a | 0.0986 | 0.9197 | 0.8615 | 0.0187 | 0.0216 | 0.0253 | 0.0219 | 1.73 |
| F a | 0.4240 | 0.5198 | 0.8014 | 0.0198 | 0.0261 | 0.0559 | 0.0339 | 2.68 |
| F a | 0.3075 | 0.0267 | 0.9738 | 0.0182 | 0.0349 | 0.0454 | 0.0328 | 2.59 |
| F a | 0.8550 | 0.2188 | 0.9514 | 0.0164 | 0.0327 | 0.0406 | 0.0299 | 2.36 |
| F a | 0.0126 | 0.7895 | 0.4854 | 0.0206 | 0.0259 | 0.0334 | 0.0266 | 2.10 |
| F a | 0.8727 | 0.0471 | 0.7540 | 0.0150 | 0.0196 | 0.0397 | 0.0248 | 1.95 |
| Sn a | 0.4755 | 0.7851 | 0.0842 | 0.0141 | 0.0221 | 0.0261 | 0.0208 | 1.64 |
| Sn a | 0.1020 | 0.3485 | 0.1201 | 0.0138 | 0.0190 | 0.0228 | 0.0185 | 1.46 |
| Sn a | 0.0133 | 0.3307 | 0.3326 | 0.0142 | 0.0227 | 0.0282 | 0.0217 | 1.71 |
| Sn a | 0.6429 | 0.8918 | 0.3660 | 0.0131 | 0.0191 | 0.0238 | 0.0187 | 1.47 |
| Sn a | 0.5853 | 0.8873 | 0.5692 | 0.0149 | 0.0185 | 0.0224 | 0.0186 | 1.47 |
| Sn a | 0.1919 | 0.4625 | 0.6183 | 0.0147 | 0.0179 | 0.0250 | 0.0192 | 1.52 |
| Sn a | 0.9405 | 0.2329 | 0.8362 | 0.0147 | 0.0218 | 0.0258 | 0.0208 | 1.64 |
| Sn a | 0.5650 | 0.7997 | 0.8749 | 0.0131 | 0.0190 | 0.0228 | 0.0183 | 1.45 |

| T (K) | Mean U of B | Mean U of O | Mean U of F | Mean U of Sn |
| --- | --- | --- | --- | --- |
| 0 | 0.0035 | 0.0038 | 0.0052 | 0.0020 |
| 100 | 0.0076 | 0.0081 | 0.0108 | 0.0068 |
| 200 | 0.0132 | 0.0142 | 0.0192 | 0.0131 |
| 300 | 0.0190 | 0.0206 | 0.0280 | 0.0196 |
| 400 | 0.0249 | 0.0270 | 0.0370 | 0.0260 |
| 600 | 0.0367 | 0.0401 | 0.0551 | 0.0390 |
| 900 | 0.0545 | 0.0598 | 0.0824 | 0.0584 |

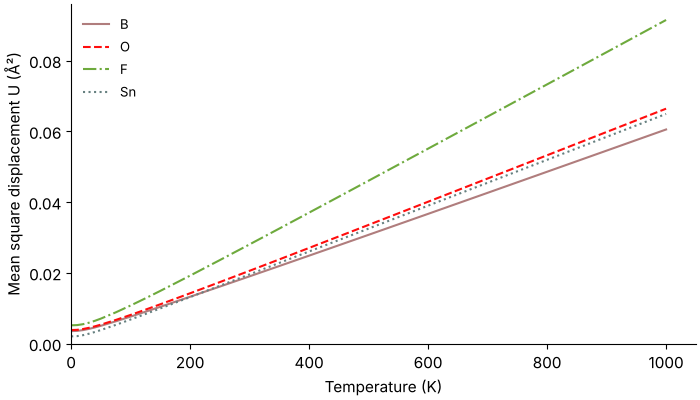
The harmonic mean square displacement along one direction in S9, averaged over directions and over each element's atoms. What remains at 0 K is zero-point motion.

#### The strongest X-ray line, worked through

For 0 0 4, d = 5.5952 Å, so 2θ = 15.83° and sin θ/λ = 0.0894 per Å. Each element's sum is over its atoms in the calculated cell of 52, and holds their phases and thermal factors.

| Element | f (electrons) | Sum, real part | Imaginary part |
| --- | --- | --- | --- |
| B | 4.22 | 7.469 | −2.202 |
| O | 7.39 | 3.565 | 1.697 |
| F | 8.44 | 5.072 | −3.504 |
| Sn | 46.98 | −5.622 | 4.007 |

Adding f times each sum gives |F| = 230.1 electrons. The line's strength is |F|² times the number of equivalent reflections, 2, times the Lorentz and polarisation factor (1 + cos²2θ)/(sin²θ·cos θ) = 102.6. Neutrons have the same form without the factor 1 + cos²2θ.

#### Lines

From 2θ = 3.1° to 70°, 266 distinct reflections reach 1% of the strongest for X-rays or for neutrons. These are the 150 strongest. Reflections that overlap are listed apart.

| h k l | d (Å) | 2θ (°) | Equivalents | X-ray F (electrons) | X-ray strength (strongest = 100) | Neutron F (fm) | Neutron strength (strongest = 100) |
| --- | --- | --- | --- | --- | --- | --- | --- |
| 0 0 1 | 22.3809 | 3.94 | 2 | 11.4 | 4.0 | 4.1 | 5.5 |
| 0 1 0 | 6.6690 | 13.27 | 2 | 26.4 | 1.9 | 11.2 | 3.6 |
| 0 1 −1 | 6.4168 | 13.79 | 2 | 23.1 | 1.3 | 14.1 | 5.2 |
| 0 1 −2 | 5.7658 | 15.36 | 2 | 60.8 | 7.4 | 56.7 | 68.9 |
| 0 1 2 | 5.6926 | 15.55 | 2 | 146.8 | 42.2 | 8.6 | 1.6 |
| 0 0 4 | 5.5952 | 15.83 | 2 | 230.1 | 100.0 | 54.1 | 59.0 |
| 1 0 2 | 4.3758 | 20.28 | 2 | 115.1 | 15.0 | 82.4 | 84.5 |
| 1 1 0 | 4.2186 | 21.04 | 2 | 204.4 | 43.9 | 18.9 | 4.1 |
| 1 1 1 | 4.2082 | 21.09 | 2 | 60.9 | 3.9 | 8.9 | 0.9 |
| 1 0 −2 | 4.0866 | 21.73 | 2 | 91.5 | 8.2 | 60.3 | 39.5 |
| 1 1 −1 | 4.0856 | 21.73 | 2 | 146.6 | 21.1 | 13.9 | 2.1 |
| 1 1 −2 | 3.8457 | 23.11 | 2 | 88.0 | 6.7 | 9.9 | 0.9 |
| 1 1 3 | 3.8069 | 23.35 | 2 | 78.4 | 5.2 | 13.3 | 1.7 |
| 1 1 −3 | 3.5508 | 25.06 | 2 | 83.8 | 5.1 | 11.0 | 1.0 |
| 1 1 4 | 3.5080 | 25.37 | 2 | 89.3 | 5.7 | 28.5 | 6.6 |
| 1 −1 0 | 3.4318 | 25.94 | 2 | 372.1 | 93.9 | 97.1 | 72.8 |
| 0 2 0 | 3.3345 | 26.71 | 2 | 158.5 | 16.0 | 34.8 | 8.9 |
| 0 2 −1 | 3.3051 | 26.96 | 2 | 152.5 | 14.5 | 33.5 | 8.1 |
| 0 1 −6 | 3.2759 | 27.20 | 2 | 114.6 | 8.1 | 19.6 | 2.7 |
| 1 1 −4 | 3.2443 | 27.47 | 2 | 217.9 | 28.5 | 20.1 | 2.8 |
| 0 1 6 | 3.2355 | 27.55 | 2 | 277.5 | 46.0 | 62.9 | 27.2 |
| 0 2 −2 | 3.2084 | 27.78 | 2 | 93.5 | 5.1 | 20.8 | 2.9 |
| 0 2 −3 | 3.0609 | 29.15 | 2 | 91.9 | 4.5 | 25.7 | 4.1 |
| 1 −1 4 | 3.0370 | 29.39 | 2 | 246.3 | 31.6 | 34.8 | 7.4 |
| 1 0 6 | 3.0365 | 29.39 | 2 | 277.6 | 40.1 | 60.8 | 22.5 |
| 0 2 3 | 3.0279 | 29.48 | 2 | 101.2 | 5.3 | 22.0 | 2.9 |
| 1 2 1 | 3.0184 | 29.57 | 2 | 185.0 | 17.6 | 51.6 | 16.0 |
| 1 2 2 | 2.9589 | 30.18 | 2 | 184.3 | 16.7 | 53.8 | 16.8 |
| 1 1 −5 | 2.9528 | 30.24 | 2 | 168.7 | 13.9 | 9.1 | 0.5 |
| 1 2 −2 | 2.8829 | 30.99 | 2 | 70.2 | 2.3 | 55.5 | 17.0 |
| 0 2 −4 | 2.8829 | 31.00 | 2 | 253.5 | 29.8 | 71.1 | 27.8 |
| 0 2 4 | 2.8463 | 31.40 | 2 | 158.0 | 11.3 | 38.3 | 7.9 |
| −1 1 4 | 2.8252 | 31.64 | 2 | 207.2 | 19.1 | 49.2 | 12.8 |
| 0 0 8 | 2.7976 | 31.96 | 2 | 242.0 | 25.4 | 106.2 | 58.7 |
| 1 0 −6 | 2.7585 | 32.43 | 2 | 103.5 | 4.5 | 39.3 | 7.8 |
| 1 2 −3 | 2.7542 | 32.48 | 2 | 121.8 | 6.2 | 70.3 | 24.9 |
| 1 2 4 | 2.7203 | 32.90 | 2 | 94.8 | 3.7 | 25.2 | 3.1 |
| 0 2 −5 | 2.6929 | 33.24 | 2 | 196.0 | 15.3 | 44.8 | 9.7 |
| 1 2 5 | 2.5685 | 34.90 | 2 | 186.2 | 12.4 | 50.7 | 11.3 |
| 1 −2 2 | 2.4246 | 37.05 | 2 | 65.5 | 1.3 | 41.0 | 6.7 |
| 1 2 6 | 2.4111 | 37.26 | 2 | 166.6 | 8.6 | 39.3 | 6.1 |
| −1 2 2 | 2.3615 | 38.08 | 2 | 62.1 | 1.1 | 106.7 | 43.0 |
| 2 1 1 | 2.3287 | 38.63 | 2 | 245.7 | 17.3 | 84.5 | 26.2 |
| 2 1 0 | 2.3185 | 38.81 | 2 | 97.1 | 2.7 | 35.5 | 4.6 |
| 2 1 2 | 2.3140 | 38.89 | 2 | 202.7 | 11.6 | 60.6 | 13.3 |
| 1 2 −6 | 2.2924 | 39.27 | 2 | 35.7 | 0.4 | 48.1 | 8.3 |
| 2 0 0 | 2.2806 | 39.48 | 2 | 166.1 | 7.5 | 37.1 | 4.9 |
| 1 −1 8 | 2.2598 | 39.86 | 2 | 42.7 | 0.5 | 83.5 | 24.2 |
| 1 1 −8 | 2.2490 | 40.06 | 2 | 204.9 | 11.1 | 54.3 | 10.2 |
| 2 0 −1 | 2.2468 | 40.10 | 2 | 126.7 | 4.2 | 32.8 | 3.7 |
| 2 1 −2 | 2.2289 | 40.44 | 2 | 123.4 | 4.0 | 41.2 | 5.7 |
| 0 3 1 | 2.2090 | 40.82 | 2 | 177.8 | 8.0 | 51.4 | 8.8 |
| 1 3 −1 | 2.1787 | 41.41 | 2 | 203.2 | 10.2 | 60.7 | 11.9 |
| 0 3 2 | 2.1744 | 41.50 | 2 | 121.5 | 3.6 | 35.7 | 4.1 |
| 0 2 −8 | 2.1587 | 41.81 | 2 | 126.5 | 3.9 | 21.5 | 1.5 |
| 2 1 −3 | 2.1572 | 41.84 | 2 | 160.0 | 6.2 | 57.8 | 10.7 |
| 1 2 −7 | 2.1429 | 42.14 | 2 | 126.4 | 3.8 | 108.0 | 36.7 |
| 2 1 5 | 2.1428 | 42.14 | 2 | 166.2 | 6.5 | 55.5 | 9.7 |
| 0 3 −3 | 2.1389 | 42.22 | 2 | 110.1 | 2.9 | 51.2 | 8.2 |
| 0 1 −10 | 2.1312 | 42.38 | 2 | 131.9 | 4.1 | 30.3 | 2.9 |
| 0 2 8 | 2.1280 | 42.44 | 2 | 54.0 | 0.7 | 41.6 | 5.4 |
| 1 3 3 | 2.1256 | 42.49 | 2 | 168.7 | 6.6 | 118.7 | 43.7 |
| 2 0 −3 | 2.1237 | 42.53 | 2 | 102.0 | 2.4 | 36.1 | 4.0 |
| 0 1 10 | 2.1126 | 42.77 | 2 | 424.0 | 41.2 | 180.7 | 100.0 |
| 1 −2 6 | 2.1092 | 42.84 | 2 | 200.6 | 9.2 | 61.4 | 11.5 |
| 1 0 10 | 2.0917 | 43.22 | 2 | 327.0 | 23.9 | 90.6 | 24.7 |
| −1 1 8 | 2.0872 | 43.31 | 2 | 130.7 | 3.8 | 38.6 | 4.5 |
| 2 2 −1 | 2.0842 | 43.38 | 2 | 74.5 | 1.2 | 43.7 | 5.7 |
| 2 2 3 | 2.0743 | 43.60 | 2 | 51.8 | 0.6 | 47.8 | 6.8 |
| 1 1 −9 | 2.0700 | 43.69 | 2 | 187.0 | 7.6 | 48.0 | 6.8 |
| 1 3 4 | 2.0674 | 43.75 | 2 | 71.7 | 1.1 | 50.7 | 7.6 |
| 2 1 6 | 2.0580 | 43.96 | 2 | 228.5 | 11.2 | 100.0 | 29.2 |
| 2 0 −4 | 2.0433 | 44.29 | 2 | 268.4 | 15.2 | 102.0 | 30.0 |
| 2 −1 2 | 2.0269 | 44.67 | 2 | 181.6 | 6.8 | 54.4 | 8.4 |
| 0 2 −9 | 2.0075 | 45.13 | 2 | 153.7 | 4.8 | 28.2 | 2.2 |
| 1 2 −8 | 2.0030 | 45.23 | 2 | 70.7 | 1.0 | 43.3 | 5.2 |
| −1 2 6 | 1.9904 | 45.54 | 2 | 200.9 | 8.0 | 57.6 | 9.1 |
| 0 3 5 | 1.9796 | 45.80 | 2 | 173.9 | 5.9 | 26.8 | 2.0 |
| 2 1 7 | 1.9671 | 46.11 | 2 | 94.9 | 1.7 | 44.5 | 5.3 |
| 2 0 −5 | 1.9562 | 46.38 | 2 | 160.1 | 4.9 | 50.5 | 6.8 |
| 1 3 −5 | 1.9466 | 46.62 | 2 | 221.5 | 9.2 | 31.8 | 2.7 |
| 1 0 −10 | 1.9359 | 46.90 | 2 | 141.3 | 3.7 | 10.7 | 0.3 |
| 0 3 6 | 1.8975 | 47.90 | 2 | 167.4 | 5.0 | 29.5 | 2.2 |
| 2 1 8 | 1.8740 | 48.54 | 2 | 92.7 | 1.5 | 41.4 | 4.2 |
| 2 0 8 | 1.8588 | 48.96 | 2 | 49.7 | 0.4 | 57.4 | 8.0 |
| 2 −1 6 | 1.8531 | 49.13 | 2 | 191.3 | 6.1 | 25.8 | 1.6 |
| 2 2 −5 | 1.8510 | 49.18 | 2 | 171.4 | 4.9 | 18.9 | 0.9 |
| 1 −3 1 | 1.8474 | 49.29 | 2 | 157.7 | 4.1 | 26.0 | 1.6 |
| 1 −3 0 | 1.8458 | 49.33 | 2 | 198.6 | 6.5 | 36.5 | 3.2 |
| 1 2 10 | 1.8453 | 49.35 | 2 | 150.1 | 3.7 | 7.9 | 0.1 |
| 0 3 −7 | 1.8377 | 49.56 | 2 | 105.0 | 1.8 | 58.9 | 8.3 |
| 2 2 7 | 1.8302 | 49.78 | 2 | 127.5 | 2.6 | 65.4 | 10.1 |
| 2 3 1 | 1.8042 | 50.55 | 2 | 240.4 | 9.1 | 33.4 | 2.6 |
| 2 1 9 | 1.7816 | 51.24 | 2 | 163.0 | 4.0 | 62.6 | 8.8 |
| 1 −3 4 | 1.7804 | 51.27 | 2 | 169.7 | 4.4 | 54.9 | 6.8 |
| −1 3 3 | 1.7706 | 51.58 | 2 | 128.3 | 2.5 | 42.4 | 4.0 |
| 1 2 −10 | 1.7564 | 52.03 | 2 | 54.1 | 0.4 | 47.6 | 5.0 |
| 1 −3 5 | 1.7383 | 52.61 | 2 | 172.1 | 4.2 | 53.7 | 6.2 |
| −1 3 4 | 1.7266 | 52.99 | 2 | 176.0 | 4.4 | 72.6 | 11.2 |
| 2 3 −3 | 1.7247 | 53.05 | 2 | 225.7 | 7.2 | 65.7 | 9.2 |
| −2 1 6 | 1.7163 | 53.33 | 2 | 56.8 | 0.4 | 48.2 | 4.9 |
| 2 −2 0 | 1.7159 | 53.35 | 2 | 300.4 | 12.5 | 128.3 | 34.7 |
| 2 3 5 | 1.7096 | 53.56 | 2 | 214.1 | 6.3 | 72.5 | 11.0 |
| 1 −2 10 | 1.7066 | 53.66 | 2 | 192.4 | 5.1 | 60.7 | 7.7 |
| 2 1 10 | 1.6919 | 54.17 | 2 | 167.6 | 3.8 | 54.7 | 6.1 |
| 2 0 −8 | 1.6887 | 54.28 | 2 | 170.7 | 3.9 | 55.9 | 6.4 |
| 1 4 1 | 1.6873 | 54.33 | 2 | 292.0 | 11.3 | 107.4 | 23.6 |
| 0 4 −1 | 1.6644 | 55.14 | 2 | 175.7 | 4.0 | 32.0 | 2.0 |
| 1 2 −11 | 1.6493 | 55.68 | 2 | 138.1 | 2.4 | 89.4 | 15.7 |
| 1 4 −3 | 1.6401 | 56.02 | 2 | 185.1 | 4.2 | 58.0 | 6.6 |
| 0 2 −12 | 1.6379 | 56.11 | 2 | 93.8 | 1.1 | 45.8 | 4.1 |
| 1 3 −9 | 1.6200 | 56.78 | 2 | 282.1 | 9.6 | 104.5 | 20.8 |
| 2 0 −9 | 1.6045 | 57.38 | 2 | 174.3 | 3.6 | 72.8 | 9.9 |
| −2 2 4 | 1.6045 | 57.38 | 2 | 151.7 | 2.7 | 54.9 | 5.6 |
| −1 2 10 | 1.6025 | 57.46 | 2 | 201.4 | 4.8 | 34.6 | 2.2 |
| 1 4 5 | 1.5919 | 57.88 | 2 | 186.3 | 4.0 | 4.2 | 0.0 |
| 2 −1 10 | 1.5754 | 58.54 | 2 | 277.1 | 8.6 | 103.5 | 19.5 |
| 0 4 −5 | 1.5699 | 58.77 | 2 | 150.5 | 2.5 | 52.4 | 5.0 |
| 2 2 −9 | 1.5478 | 59.69 | 2 | 204.3 | 4.5 | 42.7 | 3.2 |
| 0 2 −13 | 1.5389 | 60.07 | 2 | 90.1 | 0.9 | 53.7 | 5.0 |
| 2 2 11 | 1.5276 | 60.56 | 2 | 176.1 | 3.2 | 81.7 | 11.5 |
| 3 0 1 | 1.5270 | 60.59 | 2 | 157.1 | 2.6 | 50.8 | 4.4 |
| 2 3 −7 | 1.5268 | 60.60 | 2 | 122.2 | 1.6 | 49.1 | 4.2 |
| 3 0 2 | 1.5266 | 60.61 | 2 | 152.9 | 2.4 | 46.8 | 3.8 |
| 1 −3 9 | 1.5202 | 60.89 | 2 | 142.3 | 2.1 | 47.0 | 3.8 |
| 3 2 1 | 1.5196 | 60.91 | 2 | 230.2 | 5.4 | 46.2 | 3.6 |
| −1 3 8 | 1.5054 | 61.55 | 2 | 91.1 | 0.8 | 55.0 | 5.1 |
| 2 4 −1 | 1.5038 | 61.62 | 2 | 16.3 | 0.0 | 47.2 | 3.8 |
| 2 4 3 | 1.4974 | 61.92 | 2 | 99.5 | 1.0 | 56.6 | 5.4 |
| 1 4 −7 | 1.4806 | 62.70 | 2 | 134.0 | 1.7 | 88.9 | 13.0 |
| 3 2 5 | 1.4752 | 62.96 | 2 | 171.7 | 2.8 | 72.6 | 8.6 |
| 0 4 7 | 1.4696 | 63.22 | 2 | 74.4 | 0.5 | 79.3 | 10.2 |
| 1 0 −14 | 1.4647 | 63.46 | 2 | 179.7 | 3.0 | 63.8 | 6.6 |
| 2 1 −11 | 1.4625 | 63.57 | 2 | 13.7 | 0.0 | 52.2 | 4.4 |
| −1 4 1 | 1.4587 | 63.75 | 2 | 111.2 | 1.1 | 51.8 | 4.3 |
| 2 2 12 | 1.4571 | 63.83 | 2 | 122.3 | 1.4 | 57.2 | 5.2 |
| 1 −4 3 | 1.4507 | 64.14 | 2 | 62.9 | 0.4 | 68.5 | 7.4 |
| −1 4 2 | 1.4454 | 64.41 | 2 | 87.6 | 0.7 | 51.6 | 4.2 |
| −2 2 8 | 1.4126 | 66.09 | 2 | 191.1 | 3.1 | 81.4 | 10.1 |
| 1 4 9 | 1.4116 | 66.15 | 2 | 182.7 | 2.9 | 84.8 | 10.9 |
| 2 4 −5 | 1.4110 | 66.18 | 2 | 132.1 | 1.5 | 79.5 | 9.6 |
| 3 −1 4 | 1.4053 | 66.48 | 2 | 65.9 | 0.4 | 110.9 | 18.6 |
| 3 3 3 | 1.4027 | 66.62 | 2 | 148.9 | 1.9 | 78.7 | 9.3 |
| 0 0 16 | 1.3988 | 66.83 | 2 | 71.3 | 0.4 | 70.4 | 7.4 |
| 3 3 −1 | 1.3963 | 66.96 | 2 | 57.0 | 0.3 | 87.6 | 11.5 |
| 2 4 7 | 1.3953 | 67.02 | 2 | 190.4 | 3.0 | 74.9 | 8.4 |
| 2 0 −12 | 1.3792 | 67.90 | 2 | 115.4 | 1.1 | 49.9 | 3.6 |
| −1 4 5 | 1.3754 | 68.12 | 2 | 139.5 | 1.6 | 57.8 | 4.9 |
| 1 1 16 | 1.3611 | 68.93 | 2 | 173.8 | 2.4 | 51.8 | 3.9 |
| 1 −4 7 | 1.3555 | 69.26 | 2 | 83.3 | 0.5 | 50.9 | 3.7 |

### Limits

As a test, six supercells were drawn from the harmonic phonons' own distribution of displacements, with zero-point motion. This is the rms force that the harmonic constants miss in them, as a share of the whole, at the first of 100, 300 and 600 K where it passes 40%. The test's supercell is smaller than the phonons', and has harmonic constants of its own. A large share need not shift an element's mean frequency much.

| T (K) | All atoms of S9 | B | O | F | Sn |
| --- | --- | --- | --- | --- | --- |
| 600 | 46% | 34% | 42% | 54% | 50% |

Texture, absorption, anomalous scattering and diffuse scattering are left out. Neutrons are strongly absorbed by natural B, and that absorption is left out. With the force constants interpolated between the supercell's own wave vectors, S9 has imaginary modes down to 0.30i THz, which are left out of any sum that meets them. At q = (0, 0, −1/2) in the conventional cell's reciprocal axes, interpolation gives 0.30i THz, and a supercell that holds that wave vector gives 0.28 THz. So that mode is an artefact of the interpolation. In S9 46% of the rms force at 600 K isn't harmonic, so its values at that temperature and above are rough. No separate long-range electric term is added to the phonons, so the splitting of longitudinal from transverse optical modes is missing at Γ and rough near it.

## Local structure and the atoms' vibrations of polymorph S9

The phonons here are calculated in the learned interatomic potential that was used for the structure search.

Total scattering and X-ray absorption fine structure see distances between atoms, blurred by vibration. Neighbours tend to move together, so the blur is less than their separate motions would give. For two atoms joined by the unit vector d, the mean square relative displacement is σ² = d·U₁·d + d·U₂·d − 2⟨(d·u₁)(d·u₂)⟩, where U is an atom's own mean square displacement and the last term is summed over all the phonons with their phases.

### Polymorph S9

The phonons are the learned potential's, from a supercell of 2756 atoms and a mesh of 14×10×2 wave vectors. Distances are those of its static structure, with no thermal expansion.

#### Near contacts

Each row is a set of contacts that symmetry makes equal, in the first shell of its two elements. Two elements are listed if their shortest distance is within 1.25 times the larger of their nearest-neighbour distances. A shell ends at the widest gap in their distances that begins within 1.35 times the shortest. σ² is in Å². The last column is the share of the two atoms' separate motion at 300 K that their moving together removes.

| Pair | Length (Å) | In the primitive cell | σ² at 20 K | σ² at 100 K | σ² at 200 K | σ² at 300 K | σ² at 450 K | σ² at 600 K | Correlation |
| --- | --- | --- | --- | --- | --- | --- | --- | --- | --- |
| B–O | 1.436 | 1 | 0.0025 | 0.0025 | 0.0026 | 0.0027 | 0.0029 | 0.0033 | 92% |
| B–O | 1.443 | 1 | 0.0026 | 0.0026 | 0.0026 | 0.0027 | 0.0030 | 0.0033 | 93% |
| B–O | 1.446 | 1 | 0.0026 | 0.0026 | 0.0026 | 0.0027 | 0.0030 | 0.0034 | 92% |
| B–O | 1.448 | 1 | 0.0026 | 0.0026 | 0.0027 | 0.0027 | 0.0030 | 0.0034 | 92% |
| B–O | 1.453 | 1 | 0.0026 | 0.0026 | 0.0027 | 0.0028 | 0.0031 | 0.0035 | 90% |
| B–O | 1.460 | 1 | 0.0027 | 0.0027 | 0.0027 | 0.0029 | 0.0031 | 0.0035 | 90% |
| B–O | 1.461 | 1 | 0.0027 | 0.0027 | 0.0027 | 0.0029 | 0.0031 | 0.0036 | 90% |
| B–O | 1.464 | 1 | 0.0027 | 0.0027 | 0.0028 | 0.0029 | 0.0032 | 0.0036 | 91% |
| B–F | 1.379 | 1 | 0.0023 | 0.0023 | 0.0023 | 0.0024 | 0.0025 | 0.0028 | 91% |
| B–F | 1.380 | 1 | 0.0023 | 0.0023 | 0.0023 | 0.0024 | 0.0025 | 0.0028 | 91% |
| B–F | 1.380 | 1 | 0.0023 | 0.0023 | 0.0023 | 0.0024 | 0.0025 | 0.0028 | 90% |
| B–F | 1.381 | 1 | 0.0023 | 0.0023 | 0.0024 | 0.0024 | 0.0026 | 0.0029 | 95% |
| B–F | 1.389 | 1 | 0.0024 | 0.0024 | 0.0025 | 0.0026 | 0.0028 | 0.0031 | 95% |
| B–F | 1.392 | 1 | 0.0024 | 0.0024 | 0.0025 | 0.0026 | 0.0029 | 0.0032 | 94% |
| B–F | 1.394 | 1 | 0.0024 | 0.0025 | 0.0025 | 0.0026 | 0.0029 | 0.0033 | 94% |
| B–F | 1.395 | 1 | 0.0025 | 0.0025 | 0.0025 | 0.0026 | 0.0029 | 0.0033 | 95% |
| B–F | 1.396 | 1 | 0.0025 | 0.0025 | 0.0025 | 0.0026 | 0.0029 | 0.0033 | 95% |
| B–F | 1.397 | 1 | 0.0025 | 0.0025 | 0.0026 | 0.0027 | 0.0030 | 0.0034 | 93% |
| B–F | 1.398 | 1 | 0.0025 | 0.0025 | 0.0025 | 0.0026 | 0.0028 | 0.0032 | 95% |
| B–F | 1.400 | 1 | 0.0025 | 0.0025 | 0.0026 | 0.0027 | 0.0029 | 0.0033 | 90% |
| B–F | 1.400 | 1 | 0.0025 | 0.0025 | 0.0025 | 0.0026 | 0.0029 | 0.0032 | 94% |
| B–F | 1.401 | 1 | 0.0025 | 0.0025 | 0.0025 | 0.0026 | 0.0029 | 0.0032 | 95% |
| B–F | 1.407 | 1 | 0.0026 | 0.0026 | 0.0026 | 0.0027 | 0.0030 | 0.0034 | 95% |
| B–F | 1.407 | 1 | 0.0025 | 0.0026 | 0.0026 | 0.0027 | 0.0030 | 0.0034 | 94% |
| B–F | 1.410 | 1 | 0.0025 | 0.0025 | 0.0026 | 0.0027 | 0.0030 | 0.0034 | 92% |
| B–F | 1.410 | 1 | 0.0025 | 0.0025 | 0.0026 | 0.0027 | 0.0030 | 0.0033 | 92% |
| B–F | 1.411 | 1 | 0.0025 | 0.0025 | 0.0026 | 0.0027 | 0.0030 | 0.0034 | 92% |
| B–F | 1.419 | 1 | 0.0026 | 0.0026 | 0.0027 | 0.0028 | 0.0031 | 0.0035 | 93% |
| B–F | 1.427 | 1 | 0.0027 | 0.0028 | 0.0028 | 0.0030 | 0.0034 | 0.0039 | 90% |
| B–F | 1.440 | 1 | 0.0029 | 0.0029 | 0.0030 | 0.0032 | 0.0036 | 0.0042 | 89% |
| B–F | 1.441 | 1 | 0.0029 | 0.0029 | 0.0030 | 0.0031 | 0.0035 | 0.0041 | 89% |
| B–F | 1.442 | 1 | 0.0029 | 0.0029 | 0.0030 | 0.0032 | 0.0036 | 0.0042 | 89% |
| Sn–O | 2.208 | 1 | 0.0029 | 0.0032 | 0.0043 | 0.0055 | 0.0076 | 0.0098 | 78% |
| Sn–O | 2.216 | 1 | 0.0029 | 0.0033 | 0.0044 | 0.0057 | 0.0079 | 0.0102 | 78% |
| Sn–O | 2.216 | 1 | 0.0029 | 0.0033 | 0.0044 | 0.0057 | 0.0079 | 0.0102 | 78% |
| Sn–O | 2.285 | 1 | 0.0034 | 0.0043 | 0.0063 | 0.0085 | 0.0121 | 0.0158 | 70% |
| Sn–F | 2.106 | 1 | 0.0029 | 0.0030 | 0.0036 | 0.0046 | 0.0062 | 0.0080 | 89% |
| Sn–F | 2.116 | 1 | 0.0029 | 0.0031 | 0.0038 | 0.0048 | 0.0066 | 0.0085 | 88% |
| Sn–F | 2.119 | 1 | 0.0030 | 0.0031 | 0.0038 | 0.0049 | 0.0067 | 0.0086 | 88% |
| Sn–F | 2.123 | 1 | 0.0030 | 0.0032 | 0.0039 | 0.0050 | 0.0068 | 0.0088 | 88% |
| Sn–F | 2.123 | 1 | 0.0030 | 0.0032 | 0.0038 | 0.0049 | 0.0067 | 0.0086 | 88% |
| Sn–F | 2.125 | 1 | 0.0030 | 0.0032 | 0.0039 | 0.0049 | 0.0068 | 0.0087 | 88% |
| Sn–F | 2.125 | 1 | 0.0030 | 0.0032 | 0.0039 | 0.0050 | 0.0069 | 0.0088 | 88% |
| Sn–F | 2.132 | 1 | 0.0030 | 0.0032 | 0.0040 | 0.0051 | 0.0070 | 0.0090 | 87% |
| Sn–F | 2.135 | 1 | 0.0030 | 0.0032 | 0.0040 | 0.0051 | 0.0069 | 0.0090 | 87% |
| Sn–F | 2.135 | 1 | 0.0030 | 0.0032 | 0.0039 | 0.0050 | 0.0069 | 0.0089 | 87% |
| Sn–F | 2.135 | 1 | 0.0031 | 0.0033 | 0.0041 | 0.0053 | 0.0073 | 0.0095 | 87% |
| Sn–F | 2.144 | 1 | 0.0031 | 0.0033 | 0.0041 | 0.0053 | 0.0074 | 0.0095 | 85% |
| Sn–F | 2.145 | 1 | 0.0032 | 0.0035 | 0.0045 | 0.0059 | 0.0082 | 0.0107 | 85% |
| Sn–F | 2.148 | 1 | 0.0032 | 0.0036 | 0.0046 | 0.0060 | 0.0084 | 0.0109 | 84% |
| Sn–F | 2.149 | 1 | 0.0032 | 0.0035 | 0.0046 | 0.0060 | 0.0083 | 0.0108 | 84% |
| Sn–F | 2.180 | 1 | 0.0035 | 0.0039 | 0.0052 | 0.0069 | 0.0098 | 0.0127 | 83% |
| Sn–F | 2.290 | 1 | 0.0038 | 0.0048 | 0.0071 | 0.0098 | 0.0140 | 0.0184 | 69% |
| Sn–F | 2.299 | 1 | 0.0040 | 0.0052 | 0.0079 | 0.0109 | 0.0158 | 0.0207 | 68% |
| Sn–F | 2.304 | 1 | 0.0041 | 0.0053 | 0.0082 | 0.0114 | 0.0165 | 0.0217 | 68% |
| Sn–F | 2.305 | 1 | 0.0041 | 0.0054 | 0.0083 | 0.0116 | 0.0167 | 0.0220 | 67% |

Where a shell is narrow, a measurement sees its thermal σ² and the static variance of its lengths added together. By kind, and split at any gap of over 0.2 Å, these are:

| Pair | Contacts in the primitive cell | Mean length (Å) | Static variance (Å²) | Thermal σ² at 20 K (Å²) | At 300 K | Range of lengths (Å) | Range of σ² at 300 K |
| --- | --- | --- | --- | --- | --- | --- | --- |
| B–O | 8 | 1.451 | 0.0001 | 0.0026 | 0.0028 | 1.436 to 1.464 | 0.0027 to 0.0029 |
| B–F | 24 | 1.404 | 0.0003 | 0.0025 | 0.0027 | 1.379 to 1.442 | 0.0024 to 0.0032 |
| Sn–O | 4 | 2.231 | 0.0010 | 0.0030 | 0.0064 | 2.208 to 2.285 | 0.0055 to 0.0085 |
| Sn–F | 20 | 2.167 | 0.0046 | 0.0033 | 0.0064 | 2.106 to 2.305 | 0.0046 to 0.0116 |

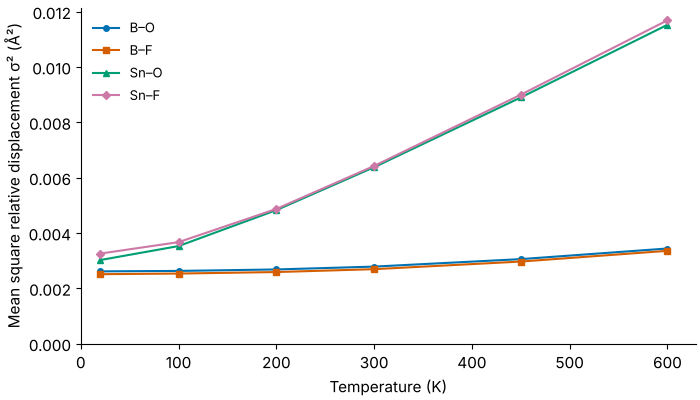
The mean σ² of each kind of near contact in S9. A stiff bond has a small value that rises slowly.

#### Pair distribution

Every pair within 13.5 Å adds a Gaussian of variance σ² at its distance. With ρᵢⱼ(r) the pairs of two elements per Å and per atom, each counted from both of its atoms, ρ the atoms per Å³ and w an element's weight, G(r) = Σ wᵢ·wⱼ·ρᵢⱼ(r)/(⟨w⟩²·r) − 4πr·ρ. Here ρ = 1/13.619. For X-rays w is taken as the atomic number, and for neutrons it is the natural element's scattering length in pymatgen's table. At 300 K, in 1/Å²:

| r (Å) | X-rays | neutrons |
| --- | --- | --- |
| 1.20 | −1.11 | −1.10 |
| 1.30 | −1.02 | −0.40 |
| 1.40 | −0.08 | 4.13 |
| 1.50 | −0.99 | 0.46 |
| 1.60 | −1.47 | −1.43 |
| 1.70 | −1.57 | −1.57 |
| 1.80 | −1.66 | −1.66 |
| 1.90 | −1.73 | −1.74 |
| 2.00 | −1.14 | −1.48 |
| 2.10 | 1.42 | −0.14 |
| 2.20 | 1.63 | 1.15 |
| 2.30 | 0.73 | 2.77 |
| 2.40 | −0.64 | 0.45 |
| 2.50 | −1.15 | −0.89 |
| 2.60 | −0.73 | −0.20 |
| 2.70 | −0.34 | 0.42 |
| 2.80 | −0.22 | 0.72 |
| 2.90 | −0.32 | 0.47 |
| 3.00 | −0.47 | −0.08 |
| 3.10 | −0.71 | −0.52 |
| 3.20 | −0.88 | −0.61 |
| 3.30 | −0.96 | −0.48 |
| 3.40 | −0.99 | −0.35 |
| 3.50 | −0.89 | −0.22 |
| 3.60 | −0.53 | −0.05 |
| 3.70 | 1.25 | −0.06 |
| 3.80 | 3.44 | −0.13 |
| 3.90 | 2.14 | −0.32 |
| 4.00 | 0.33 | −0.48 |
| 4.10 | −0.29 | −0.44 |
| 4.20 | −0.72 | −0.34 |
| 4.30 | −0.97 | −0.39 |
| 4.40 | −0.53 | −0.26 |
| 4.50 | 0.45 | 0.18 |
| 4.60 | 1.33 | 0.65 |
| 4.70 | 1.95 | 0.99 |
| 4.80 | 1.90 | 1.08 |
| 4.90 | 1.04 | 0.81 |
| 5.00 | −0.01 | 0.40 |
| 5.10 | −0.71 | 0.04 |
| 5.20 | −1.00 | −0.17 |
| 5.30 | −0.98 | −0.24 |
| 5.40 | −0.90 | −0.27 |
| 5.50 | −0.99 | −0.37 |
| 5.60 | −1.24 | −0.49 |
| 5.70 | −1.48 | −0.56 |
| 5.80 | −1.55 | −0.57 |
| 5.90 | −1.47 | −0.54 |
| 6.00 | −1.42 | −0.49 |
| 6.10 | −1.42 | −0.42 |
| 6.20 | −1.32 | −0.35 |
| 6.30 | −0.88 | −0.22 |
| 6.40 | 0.02 | 0.07 |
| 6.50 | 1.23 | 0.54 |
| 6.60 | 2.49 | 1.05 |
| 6.70 | 3.43 | 1.36 |
| 6.80 | 3.50 | 1.30 |
| 6.90 | 2.55 | 0.90 |
| 7.00 | 1.24 | 0.43 |
| 7.10 | 0.32 | 0.15 |
| 7.20 | 0.01 | 0.11 |
| 7.30 | 0.21 | 0.19 |
| 7.40 | 0.65 | 0.29 |
| 7.50 | 0.94 | 0.32 |
| 7.60 | 0.78 | 0.20 |
| 7.70 | 0.22 | −0.09 |
| 7.80 | −0.51 | −0.47 |
| 7.90 | −1.18 | −0.83 |
| 8.00 | −1.65 | −1.10 |

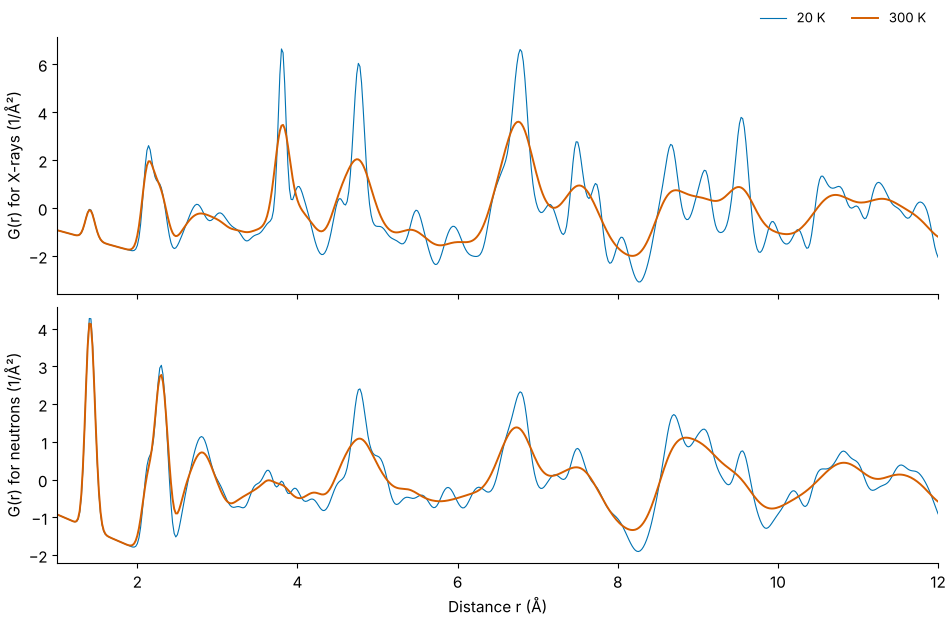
The reduced pair distribution function of S9 at 20 and 300 K, weighted for X-rays and for neutrons. The peaks' widths come from harmonic vibration alone, with no instrument's blur.

#### Kinetic energies and isotopes

An atom's kinetic energy K is half of its share of every mode's energy, and its mean force constant is its mass times its mean square angular frequency. K exceeds the classical 3kT/2 by an amount that, when hot, goes as the force constant over the mass, so among one element's sites the stiffest draws the heavy isotopes most. Modes too soft to count elsewhere are given their classical energy here. For a nominal isotope one unit heavier than the element's mean mass m, whether or not it has one, ln β = (K/kT − 3/2)/(m + 1), to first order in the mass. For the first site below at 300 K that is (89.136/25.852 − 1.5)/(10.81 + 1) = 164.94×10⁻³. Between two phases at equilibrium the difference of their 1000 ln β is the vibrational part of the fractionation, per thousand. In the heaviest elements the nucleus's size matters more.

| Element | Atoms | Nearest neighbour (Å) | K at 20 K (meV) | K at 300 K | K at 600 K | Force constant (N/m) | 1000 ln β at 300 K | At 600 K |
| --- | --- | --- | --- | --- | --- | --- | --- | --- |
| B | 1 | 1.380 | 84.212 | 89.136 | 108.700 | 589 | 164.94 | 51.00 |
| B | 1 | 1.394 | 84.311 | 89.352 | 108.839 | 591 | 165.65 | 51.23 |
| B | 1 | 1.380 | 84.120 | 89.010 | 108.604 | 587 | 164.53 | 50.85 |
| B | 1 | 1.397 | 84.015 | 89.036 | 108.589 | 586 | 164.61 | 50.82 |
| B | 1 | 1.389 | 84.427 | 89.222 | 108.698 | 588 | 165.22 | 51.00 |
| B | 1 | 1.381 | 84.406 | 89.469 | 108.943 | 594 | 166.03 | 51.40 |
| B | 1 | 1.379 | 84.197 | 89.120 | 108.693 | 589 | 164.89 | 50.99 |
| B | 1 | 1.392 | 84.258 | 89.307 | 108.807 | 590 | 165.50 | 51.18 |
| O | 1 | 1.446 | 55.149 | 65.877 | 93.443 | 432 | 61.66 | 18.08 |
| O | 1 | 1.448 | 55.175 | 65.886 | 93.443 | 432 | 61.68 | 18.08 |
| O | 1 | 1.436 | 55.097 | 65.907 | 93.512 | 435 | 61.73 | 18.15 |
| O | 1 | 1.443 | 55.409 | 66.035 | 93.526 | 435 | 62.02 | 18.17 |
| F | 1 | 1.380 | 32.943 | 51.596 | 84.888 | 235 | 24.79 | 7.09 |
| F | 1 | 2.123 | 26.146 | 45.133 | 80.847 | 100 | 12.29 | 3.18 |
| F | 1 | 2.125 | 25.094 | 44.833 | 80.695 | 96 | 11.71 | 3.04 |
| F | 1 | 1.411 | 32.154 | 50.854 | 84.336 | 215 | 23.36 | 6.56 |
| F | 1 | 1.398 | 31.851 | 50.843 | 84.359 | 216 | 23.34 | 6.58 |
| F | 1 | 1.394 | 32.653 | 51.090 | 84.501 | 221 | 23.81 | 6.72 |
| F | 1 | 1.395 | 32.647 | 51.161 | 84.543 | 222 | 23.95 | 6.76 |
| F | 1 | 1.442 | 33.215 | 50.471 | 83.971 | 201 | 22.62 | 6.20 |
| F | 1 | 1.380 | 33.094 | 51.643 | 84.914 | 236 | 24.88 | 7.12 |
| F | 1 | 2.119 | 26.246 | 45.202 | 80.885 | 102 | 12.42 | 3.22 |
| F | 1 | 2.123 | 25.092 | 44.844 | 80.702 | 96 | 11.73 | 3.04 |
| F | 1 | 1.410 | 32.261 | 50.903 | 84.366 | 216 | 23.45 | 6.59 |
| F | 1 | 1.407 | 31.780 | 50.567 | 84.157 | 209 | 22.80 | 6.38 |
| F | 1 | 1.397 | 32.481 | 50.962 | 84.416 | 218 | 23.57 | 6.63 |
| F | 1 | 1.396 | 32.709 | 51.145 | 84.527 | 221 | 23.92 | 6.74 |
| F | 1 | 1.440 | 33.230 | 50.502 | 83.993 | 201 | 22.68 | 6.23 |
| F | 1 | 1.400 | 31.882 | 50.695 | 84.265 | 213 | 23.05 | 6.49 |
| F | 1 | 2.106 | 25.607 | 44.906 | 80.728 | 97 | 11.85 | 3.07 |
| F | 1 | 2.116 | 25.654 | 45.086 | 80.830 | 100 | 12.20 | 3.17 |
| F | 1 | 1.410 | 31.953 | 50.699 | 84.244 | 212 | 23.06 | 6.47 |
| F | 1 | 1.400 | 31.553 | 50.708 | 84.277 | 213 | 23.08 | 6.50 |
| F | 1 | 1.381 | 32.446 | 51.400 | 84.756 | 230 | 24.41 | 6.96 |
| F | 1 | 1.389 | 32.738 | 51.351 | 84.686 | 227 | 24.32 | 6.90 |
| F | 1 | 1.441 | 33.368 | 50.535 | 84.009 | 202 | 22.74 | 6.24 |
| F | 1 | 1.379 | 33.008 | 51.642 | 84.921 | 236 | 24.88 | 7.12 |
| F | 1 | 2.125 | 26.124 | 45.112 | 80.836 | 100 | 12.25 | 3.17 |
| F | 1 | 2.135 | 24.603 | 44.589 | 80.565 | 92 | 11.24 | 2.91 |
| F | 1 | 1.419 | 32.031 | 50.645 | 84.183 | 209 | 22.95 | 6.41 |
| F | 1 | 1.401 | 31.718 | 50.736 | 84.285 | 213 | 23.13 | 6.51 |
| F | 1 | 1.392 | 32.585 | 51.126 | 84.534 | 222 | 23.88 | 6.75 |
| F | 1 | 1.407 | 32.473 | 50.805 | 84.287 | 213 | 23.26 | 6.51 |
| F | 1 | 1.427 | 33.483 | 50.831 | 84.219 | 209 | 23.31 | 6.44 |
| Sn | 1 | 2.125 | 10.173 | 40.149 | 78.263 | 135 | 0.44 | 0.11 |
| Sn | 1 | 2.123 | 11.157 | 40.379 | 78.382 | 158 | 0.52 | 0.13 |
| Sn | 1 | 2.123 | 10.067 | 40.140 | 78.258 | 134 | 0.44 | 0.11 |
| Sn | 1 | 2.119 | 11.252 | 40.406 | 78.396 | 160 | 0.53 | 0.14 |
| Sn | 1 | 2.116 | 10.429 | 40.171 | 78.274 | 137 | 0.45 | 0.12 |
| Sn | 1 | 2.106 | 10.751 | 40.306 | 78.345 | 151 | 0.49 | 0.13 |
| Sn | 1 | 2.135 | 10.126 | 40.129 | 78.252 | 133 | 0.44 | 0.11 |
| Sn | 1 | 2.125 | 11.145 | 40.363 | 78.374 | 156 | 0.51 | 0.13 |

### Limits

As a test, six supercells were drawn from the harmonic phonons' own distribution of displacements, with zero-point motion. This is the rms force that the harmonic constants miss in them, as a share of the whole, at the first of 100, 300 and 600 K where it passes 40%. The test's supercell is smaller than the phonons', and has harmonic constants of its own. A large share need not shift an element's mean frequency much.

| T (K) | All atoms of S9 | B | O | F | Sn |
| --- | --- | --- | --- | --- | --- |
| 600 | 46% | 34% | 42% | 54% | 50% |

The motion is harmonic, so the peaks are symmetric. These values have no error bar of their own. With the force constants interpolated between the supercell's own wave vectors, S9 has imaginary modes down to 0.30i THz, which are left out of any sum that meets them. At q = (0, 0, −1/2) in the conventional cell's reciprocal axes, interpolation gives 0.30i THz, and a supercell that holds that wave vector gives 0.28 THz. So that mode is an artefact of the interpolation. In S9 46% of the rms force at 600 K isn't harmonic, so its values at that temperature and above are rough. No separate long-range electric term is added to the phonons, so the splitting of longitudinal from transverse optical modes is missing at Γ and rough near it. Neutrons are strongly absorbed by natural B, and that absorption is left out.
